# Simulated properties of Zn5Fe5Co5Br24O3, polymorph F1 (part 3 of 3)

The nominal charges in Zn5Fe5Co5Br24O3 are Zn +2, Fe +2, Co +2, Br -1 and O -2. A structure search gave the polymorphs and their orderings their names. “The learned potential” is the interatomic potential of that search. PET-MAD and PET-OMat are open learned potentials, and are named wherever they're used. Our DFT code, like VASP, is a plane-wave DFT code. These logs supplement a report on the compound, whose other calculations supply the inputs that aren't derived here.

F1-1, one ordering of polymorph F1, as partly relaxed in r²SCAN+rVV10 with no U, in fractional coordinates:
P1; a 6.441, b 6.441, c 27.664, α 89.0, β 86.4, γ 60.0
Zn 0.364 0.597 0.968
Zn 0.235 0.384 0.061
Zn 0.322 0.098 0.951
Zn 0.480 0.762 0.049
Zn 0.889 0.574 0.962
Fe 0.448 0.355 0.724
Fe 0.529 0.666 0.498
Fe 0.126 0.013 0.724
Fe 0.892 0.162 0.021
Fe 0.855 0.002 0.497
Co 0.253 0.319 0.274
Co 0.919 0.986 0.274
Co 0.191 0.336 0.498
Co 0.787 0.687 0.724
Co 0.586 0.652 0.274
Br 0.270 0.983 0.222
Br 0.770 0.354 0.776
Br 0.471 0.683 0.670
Br 0.570 0.989 0.326
Br 0.175 0.670 0.551
Br 0.208 0.000 0.444
Br 0.751 0.995 0.942
Br 0.639 0.007 0.076
Br 0.934 0.649 0.222
Br 0.445 0.018 0.777
Br 0.137 0.350 0.671
Br 0.237 0.656 0.325
Br 0.843 0.340 0.551
Br 0.876 0.660 0.444
Br 0.418 0.708 0.890
Br 0.280 0.658 0.112
Br 0.602 0.313 0.222
Br 0.096 0.693 0.778
Br 0.803 0.010 0.671
Br 0.904 0.322 0.325
Br 0.507 0.009 0.551
Br 0.539 0.329 0.444
Br 0.071 0.346 0.889
Br 0.944 0.317 0.103
O 0.226 0.938 0.002
O 0.674 0.495 0.002
O 0.205 0.427 0.993
Zn has 4 or 5 Br/O at 1.91–2.82 Å; Fe has 5 or 6 Br/O at 1.94–2.84 Å; Co has 6 Br at 2.56–2.62 Å.
By those neighbours, the Zn polyhedra share corners and edges with one another and form sheets; the Fe polyhedra share edges with one another and form isolated groups and sheets; the Co polyhedra share edges with one another and form isolated groups and sheets. All the bonds between cations and anions together form sheets.

A calculation below may use another cell or other axes, or relax the structure again.

## Molecular dynamics of Zn5Fe5Co5Br24O3, polymorph F1

Classical molecular dynamics in a learned interatomic potential, by velocity Verlet with stochastic rescaling of the velocities and of the cell, which sample the constant-temperature, constant-pressure ensemble. It asks whether the structure survives heat, where it melts, and how its atoms move. The nuclei are classical, which overstates the heat capacity and the expansion of light or stiffly bound atoms near room temperature, and understates their motion. The potential has no explicit electrons or spins. The runs last tens of picoseconds in small boxes, so surviving them shows that nothing happens quickly, and says nothing of slow decomposition.

Polymorph F1 has several orderings. Those run were F1-431 (66%) and F1-1 (30%), with the shares that they stand for at 300 K, by which the averages are weighted. No run is long enough for the orderings to come to equilibrium, so each keeps the one that it began with unless atoms are seen to move.

### Ordering F1-431

#### The box

Relaxed again in the learned potential, the cell has 42 atoms, with a = 6.448, b = 6.456 and c = 27.634 Å, α = 92.7°, β = 90.8° and γ = 119.9°. Its volume is 23.692 Å³ per atom, 0.3% more than in r²SCAN+rVV10. This is the smallest cell with its shortest edges, and all directions below refer to it.

| Atom | Element | x | y | z |
| --- | --- | --- | --- | --- |
| 1 | O | 0.1668 | 0.2310 | 0.9979 |
| 2 | O | 0.1761 | 0.6808 | 0.9984 |
| 3 | O | 0.6372 | 0.2121 | 0.0079 |
| 4 | Fe | 0.0509 | 0.8930 | 0.9786 |
| 5 | Fe | 0.8559 | 0.8526 | 0.5012 |
| 6 | Fe | 0.9026 | 0.9208 | 0.7251 |
| 7 | Fe | 0.2362 | 0.5879 | 0.7250 |
| 8 | Fe | 0.4092 | 0.3193 | 0.0503 |
| 9 | Co | 0.8095 | 0.4512 | 0.2785 |
| 10 | Co | 0.1892 | 0.5193 | 0.5013 |
| 11 | Co | 0.1420 | 0.1175 | 0.2784 |
| 12 | Co | 0.5226 | 0.1860 | 0.5013 |
| 13 | Co | 0.4763 | 0.7851 | 0.2785 |
| 14 | Zn | 0.5695 | 0.2552 | 0.7246 |
| 15 | Zn | 0.9658 | 0.3749 | 0.0322 |
| 16 | Zn | 0.6211 | 0.2376 | 0.9394 |
| 17 | Zn | 0.2458 | 0.4862 | 0.9510 |
| 18 | Zn | 0.4669 | 0.8965 | 0.0382 |
| 19 | Br | 0.2512 | 0.2720 | 0.7786 |
| 20 | Br | 0.1303 | 0.7680 | 0.2265 |
| 21 | Br | 0.1538 | 0.4673 | 0.3306 |
| 22 | Br | 0.5581 | 0.5705 | 0.6714 |
| 23 | Br | 0.8448 | 0.1728 | 0.4488 |
| 24 | Br | 0.2031 | 0.2050 | 0.5542 |
| 25 | Br | 0.7523 | 0.7566 | 0.0551 |
| 26 | Br | 0.6475 | 0.6383 | 0.9226 |
| 27 | Br | 0.5799 | 0.9377 | 0.7786 |
| 28 | Br | 0.4657 | 0.4363 | 0.2264 |
| 29 | Br | 0.4870 | 0.1342 | 0.3305 |
| 30 | Br | 0.8901 | 0.2380 | 0.6718 |
| 31 | Br | 0.1812 | 0.8365 | 0.4488 |
| 32 | Br | 0.5310 | 0.8689 | 0.5542 |
| 33 | Br | 0.1395 | 0.4188 | 0.1094 |
| 34 | Br | 0.9400 | 0.2823 | 0.8887 |
| 35 | Br | 0.9120 | 0.6035 | 0.7787 |
| 36 | Br | 0.7984 | 0.1011 | 0.2262 |
| 37 | Br | 0.8203 | 0.8007 | 0.3308 |
| 38 | Br | 0.2259 | 0.9061 | 0.6716 |
| 39 | Br | 0.5085 | 0.5001 | 0.4488 |
| 40 | Br | 0.8671 | 0.5329 | 0.5542 |
| 41 | Br | 0.4275 | 0.0708 | 0.1135 |
| 42 | Br | 0.2643 | 0.9493 | 0.8971 |

It was repeated 3×3×1 times, which gives 378 atoms and a box 16.8 Å wide at its narrowest. The time step was 2 fs, set by the lightest atom.

#### Heating until it flows

Three independent runs began at 100 K and were heated at 20 K/ps at zero pressure, with the cell free to change size and shape. The first run's table has every element. Each row is a mean over 2 ps. An element's order is the projection of its 20 strongest Bragg amplitudes on those of the crystal at rest, Re Σ F(hkl) F₀(hkl)* / Σ |F₀(hkl)|². Vibration lowers it gently, and melting takes it to 0. Its move is the mean squared shift, in Å², of its atoms' mean positions since two rows before. The order counts as lost from where its mean over the atoms stays under 0.25, which sliding layers or turning groups can bring about too. The box flows from where every element's move stays over 1.5 Å².

| T (K) | Enthalpy (meV/atom) | V (Å³/atom) | O order | Fe order | Co order | Zn order | Br order | Mean order | O move | Fe move | Co move | Zn move | Br move |
| --- | --- | --- | --- | --- | --- | --- | --- | --- | --- | --- | --- | --- | --- |
| 120 | 0.0 | 23.881 | 0.99 | 0.99 | 0.99 | 0.98 | 0.97 | 0.98 | 0.00 | 0.00 | 0.00 | 0.00 | 0.00 |
| 160 | 10.0 | 23.885 | 0.99 | 0.98 | 0.98 | 0.98 | 0.95 | 0.97 | 0.00 | 0.00 | 0.01 | 0.00 | 0.00 |
| 200 | 21.3 | 23.960 | 0.99 | 0.98 | 0.97 | 0.98 | 0.95 | 0.96 | 0.00 | 0.00 | 0.00 | 0.00 | 0.00 |
| 240 | 30.0 | 24.154 | 0.98 | 0.97 | 0.97 | 0.96 | 0.94 | 0.95 | 0.00 | 0.00 | 0.00 | 0.00 | 0.00 |
| 280 | 41.8 | 24.118 | 0.98 | 0.96 | 0.97 | 0.96 | 0.92 | 0.94 | 0.00 | 0.00 | 0.00 | 0.00 | 0.00 |
| 320 | 52.2 | 24.159 | 0.98 | 0.96 | 0.96 | 0.96 | 0.92 | 0.94 | 0.01 | 0.01 | 0.00 | 0.01 | 0.00 |
| 360 | 61.6 | 24.220 | 0.98 | 0.96 | 0.96 | 0.95 | 0.91 | 0.93 | 0.01 | 0.01 | 0.01 | 0.01 | 0.01 |
| 400 | 75.4 | 24.227 | 0.97 | 0.94 | 0.95 | 0.94 | 0.89 | 0.91 | 0.00 | 0.01 | 0.02 | 0.01 | 0.01 |
| 440 | 86.7 | 24.230 | 0.98 | 0.96 | 0.94 | 0.93 | 0.87 | 0.91 | 0.00 | 0.01 | 0.01 | 0.01 | 0.01 |
| 480 | 95.1 | 24.339 | 0.96 | 0.94 | 0.93 | 0.92 | 0.88 | 0.90 | 0.01 | 0.00 | 0.01 | 0.01 | 0.01 |
| 520 | 108.0 | 24.412 | 0.95 | 0.92 | 0.94 | 0.90 | 0.85 | 0.88 | 0.03 | 0.02 | 0.02 | 0.03 | 0.02 |
| 560 | 117.5 | 24.551 | 0.95 | 0.87 | 0.93 | 0.88 | 0.75 | 0.81 | 0.19 | 0.12 | 0.03 | 0.19 | 0.09 |
| 600 | 127.6 | 24.780 | 0.96 | 0.90 | 0.91 | 0.89 | 0.80 | 0.85 | 0.01 | 0.01 | 0.02 | 0.02 | 0.01 |
| 640 | 141.7 | 24.823 | 0.97 | 0.91 | 0.92 | 0.90 | 0.82 | 0.86 | 0.10 | 0.12 | 0.02 | 0.12 | 0.08 |
| 680 | 152.7 | 24.860 | 0.93 | 0.89 | 0.92 | 0.86 | 0.79 | 0.84 | 0.01 | 0.01 | 0.00 | 0.02 | 0.01 |
| 720 | 167.2 | 24.931 | 0.94 | 0.88 | 0.88 | 0.85 | 0.76 | 0.81 | 0.02 | 0.02 | 0.01 | 0.08 | 0.02 |
| 760 | 172.0 | 24.869 | 0.91 | 0.85 | 0.85 | 0.78 | 0.77 | 0.80 | 0.03 | 0.05 | 0.03 | 0.10 | 0.03 |
| 800 | 185.0 | 25.014 | 0.91 | 0.85 | 0.86 | 0.70 | 0.72 | 0.76 | 0.17 | 0.07 | 0.13 | 0.36 | 0.12 |
| 840 | 198.2 | 25.358 | 0.83 | 0.70 | 0.86 | 0.45 | 0.74 | 0.72 | 0.42 | 0.26 | 0.02 | 1.09 | 0.08 |
| 880 | 213.4 | 25.028 | 0.91 | 0.78 | 0.87 | 0.54 | 0.75 | 0.75 | 0.09 | 0.08 | 0.18 | 0.25 | 0.09 |
| 920 | 225.3 | 25.419 | 0.85 | 0.70 | 0.84 | 0.44 | 0.71 | 0.70 | 0.06 | 0.05 | 0.02 | 0.25 | 0.03 |
| 960 | 239.7 | 25.696 | 0.89 | 0.73 | 0.86 | 0.44 | 0.68 | 0.69 | 0.04 | 0.05 | 0.03 | 0.24 | 0.03 |
| 1000 | 260.2 | 26.108 | 0.88 | 0.72 | 0.81 | 0.36 | 0.65 | 0.66 | 0.12 | 0.10 | 0.04 | 0.24 | 0.07 |
| 1040 | 266.5 | 25.766 | 0.86 | 0.60 | 0.80 | 0.31 | 0.55 | 0.58 | 0.11 | 0.34 | 0.09 | 0.49 | 0.15 |
| 1080 | 277.9 | 25.989 | 0.89 | 0.70 | 0.79 | 0.43 | 0.62 | 0.65 | 0.09 | 0.11 | 0.06 | 0.54 | 0.05 |
| 1120 | 284.6 | 26.502 | 0.80 | 0.37 | 0.66 | 0.40 | 0.35 | 0.43 | 0.14 | 1.37 | 0.99 | 1.13 | 1.03 |
| 1160 | 310.5 | 26.758 | 0.56 | 0.28 | -0.04 | 0.32 | 0.14 | 0.19 | 0.25 | 1.12 | 4.69 | 1.04 | 2.36 |
| 1200 | 324.5 | 26.689 | 0.53 | 0.32 | 0.12 | 0.37 | 0.08 | 0.18 | 0.86 | 0.63 | 0.48 | 0.74 | 0.40 |
| 1240 | 331.5 | 27.133 | 0.58 | 0.41 | 0.26 | 0.27 | 0.28 | 0.32 | 1.02 | 1.25 | 1.50 | 1.71 | 1.14 |
| 1280 | 363.6 | 27.273 | 0.40 | 0.44 | 0.16 | 0.18 | 0.22 | 0.25 | 0.96 | 1.31 | 1.32 | 2.33 | 1.12 |
| 1320 | 378.3 | 27.320 | 0.40 | 0.43 | 0.24 | 0.21 | 0.28 | 0.30 | 1.23 | 1.06 | 0.23 | 2.00 | 0.40 |
| 1360 | 395.9 | 27.923 | 0.46 | 0.35 | 0.22 | 0.18 | 0.25 | 0.27 | 2.25 | 2.41 | 0.56 | 3.50 | 0.96 |
| 1400 | 426.9 | 28.883 | 0.38 | 0.21 | 0.44 | 0.08 | 0.16 | 0.21 | 3.21 | 3.29 | 1.27 | 6.70 | 1.72 |
| 1440 | 476.7 | 30.053 | 0.33 | 0.08 | 0.21 | 0.07 | 0.05 | 0.10 | 3.96 | 4.95 | 1.92 | 7.55 | 3.12 |
| 1480 | 495.4 | 32.129 | 0.22 | 0.05 | 0.09 | 0.08 | 0.01 | 0.05 | 2.64 | 10.05 | 7.40 | 7.98 | 6.77 |
| 1520 | 527.4 | 33.349 | 0.22 | 0.01 | 0.05 | 0.05 | 0.00 | 0.03 | 3.00 | 11.05 | 12.28 | 8.94 | 12.32 |
| 1560 | 535.3 | 34.061 | 0.22 | -0.02 | 0.02 | 0.03 | 0.00 | 0.02 | 4.53 | 12.49 | 11.33 | 9.80 | 14.78 |
| 1600 | 555.2 | 34.974 | 0.18 | 0.00 | 0.03 | 0.07 | 0.00 | 0.03 | 4.17 | 12.78 | 12.27 | 8.57 | 14.94 |
| 1640 | 560.5 | 36.010 | 0.13 | 0.01 | 0.02 | 0.02 | 0.00 | 0.02 | 6.02 | 13.98 | 12.26 | 13.62 | 14.95 |

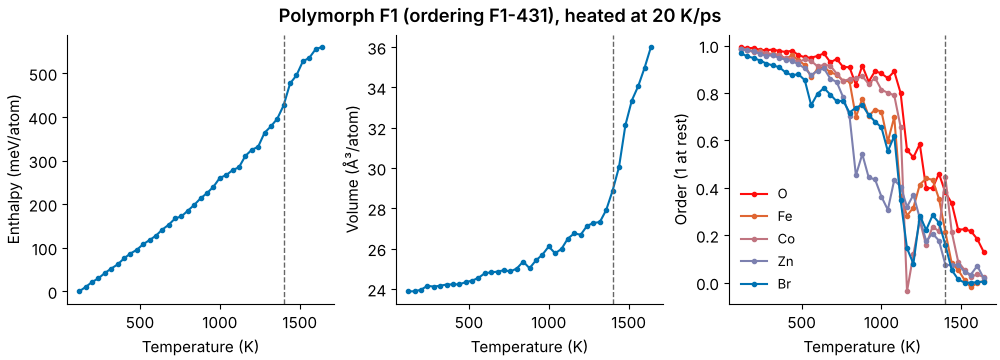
The enthalpy (from the first point), volume and each element's order as polymorph F1 (ordering F1-431) is heated at 20 K/ps in the learned potential. The dashed line, at 1400 K, is where the order's mean over the atoms falls under 0.25 for good.

Heated at 20 K/ps, the crystal lost its order at about 1400 K, and all its atoms flowed from about 1440 K. A perfect crystal with no surface superheats at this rate, so it would melt below where it flowed.

Another run, with the order's mean over the atoms, and the least move among the elements:

| T (K) | Enthalpy (meV/atom) | V (Å³/atom) | Mean order | Move |
| --- | --- | --- | --- | --- |
| 120 | 0.0 | 23.943 | 0.97 | 0.00 |
| 160 | 10.0 | 23.959 | 0.96 | 0.00 |
| 200 | 20.4 | 24.011 | 0.96 | 0.00 |
| 240 | 30.0 | 24.058 | 0.94 | 0.00 |
| 280 | 42.2 | 24.036 | 0.93 | 0.00 |
| 320 | 56.5 | 24.258 | 0.91 | 0.00 |
| 360 | 65.3 | 24.369 | 0.76 | 0.00 |
| 400 | 78.5 | 24.441 | 0.48 | 0.03 |
| 440 | 86.4 | 24.434 | 0.50 | 0.20 |
| 480 | 98.3 | 24.453 | 0.42 | 0.02 |
| 520 | 104.7 | 24.678 | 0.43 | 0.01 |
| 560 | 118.0 | 24.760 | 0.42 | 0.01 |
| 600 | 129.7 | 24.903 | 0.37 | 0.01 |
| 640 | 142.8 | 25.130 | 0.22 | 0.09 |
| 680 | 156.7 | 25.127 | 0.28 | 0.05 |
| 720 | 166.1 | 24.905 | 0.39 | 0.01 |
| 760 | 171.2 | 24.873 | 0.42 | 0.01 |
| 800 | 190.8 | 25.396 | 0.48 | 0.03 |
| 840 | 201.2 | 25.110 | 0.60 | 0.01 |
| 880 | 221.4 | 25.319 | 0.59 | 0.13 |
| 920 | 223.7 | 25.474 | 0.54 | 0.05 |
| 960 | 249.9 | 25.813 | 0.47 | 0.04 |
| 1000 | 263.7 | 25.987 | 0.45 | 0.03 |
| 1040 | 266.1 | 26.277 | 0.50 | 0.04 |
| 1080 | 284.2 | 26.215 | 0.43 | 0.08 |
| 1120 | 297.9 | 26.281 | 0.34 | 0.11 |
| 1160 | 310.5 | 26.472 | 0.41 | 0.38 |
| 1200 | 326.7 | 26.990 | 0.26 | 0.51 |
| 1240 | 347.6 | 27.298 | 0.23 | 0.56 |
| 1280 | 379.6 | 28.002 | 0.19 | 0.34 |
| 1320 | 399.3 | 28.881 | 0.11 | 0.28 |
| 1360 | 435.4 | 29.291 | 0.04 | 0.57 |
| 1400 | 452.3 | 30.078 | 0.04 | 0.81 |
| 1440 | 478.4 | 31.727 | 0.05 | 5.07 |
| 1480 | 521.2 | 33.925 | 0.04 | 4.01 |
| 1520 | 519.7 | 34.795 | 0.02 | 3.67 |
| 1560 | 537.8 | 35.447 | 0.03 | 3.19 |
| 1600 | 555.0 | 36.535 | 0.02 | 4.72 |

Another run, with the order's mean over the atoms, and the least move among the elements:

| T (K) | Enthalpy (meV/atom) | V (Å³/atom) | Mean order | Move |
| --- | --- | --- | --- | --- |
| 120 | 0.0 | 23.923 | 0.97 | 0.00 |
| 160 | 10.9 | 24.007 | 0.96 | 0.00 |
| 200 | 21.3 | 24.093 | 0.96 | 0.00 |
| 240 | 31.2 | 24.028 | 0.94 | 0.00 |
| 280 | 40.1 | 24.114 | 0.94 | 0.00 |
| 320 | 54.0 | 24.202 | 0.93 | 0.00 |
| 360 | 64.1 | 24.335 | 0.89 | 0.00 |
| 400 | 74.5 | 24.366 | 0.91 | 0.00 |
| 440 | 86.3 | 24.328 | 0.91 | 0.01 |
| 480 | 96.6 | 24.570 | 0.90 | 0.00 |
| 520 | 106.4 | 24.611 | 0.89 | 0.00 |
| 560 | 120.4 | 24.692 | 0.88 | 0.01 |
| 600 | 127.5 | 24.706 | 0.86 | 0.01 |
| 640 | 136.8 | 24.823 | 0.87 | 0.01 |
| 680 | 151.7 | 24.800 | 0.85 | 0.01 |
| 720 | 171.7 | 24.941 | 0.81 | 0.01 |
| 760 | 181.0 | 24.900 | 0.77 | 0.02 |
| 800 | 191.9 | 25.089 | 0.81 | 0.04 |
| 840 | 199.9 | 25.440 | 0.66 | 0.03 |
| 880 | 211.4 | 25.545 | 0.41 | 0.22 |
| 920 | 228.1 | 25.712 | 0.20 | 0.34 |
| 960 | 236.5 | 25.731 | 0.13 | 0.34 |
| 1000 | 242.4 | 25.559 | 0.22 | 0.05 |
| 1040 | 262.5 | 25.859 | 0.11 | 0.04 |
| 1080 | 279.2 | 26.358 | 0.09 | 0.15 |
| 1120 | 295.0 | 26.361 | 0.05 | 0.08 |
| 1160 | 319.5 | 26.763 | 0.04 | 0.72 |
| 1200 | 331.6 | 26.795 | 0.04 | 0.22 |
| 1240 | 342.7 | 26.748 | 0.03 | 0.11 |
| 1280 | 372.9 | 27.370 | 0.04 | 0.23 |
| 1320 | 379.8 | 27.806 | 0.13 | 0.69 |
| 1360 | 411.5 | 28.578 | 0.25 | 0.71 |
| 1400 | 447.6 | 29.731 | 0.10 | 2.15 |
| 1440 | 484.2 | 31.060 | 0.06 | 2.50 |
| 1480 | 499.6 | 31.498 | 0.03 | 2.97 |
| 1520 | 522.6 | 33.109 | 0.02 | 7.06 |
| 1560 | 542.2 | 34.328 | 0.02 | 5.95 |
| 1600 | 558.0 | 34.869 | 0.02 | 4.01 |
| 1640 | 570.7 | 35.985 | 0.02 | 5.60 |

Read in the same way, the runs give:

| Run | Order lost (K) | Flows (K) |
| --- | --- | --- |
| 1 | 1400 | 1440 |
| 2 | 1240 | 1440 |
| 3 | 920 | 1400 |

Over 3 independent heating runs the order was lost at 1187 ± 141 K. That error is the runs' scatter, and leaves out the potential's own. It is the standard error of the mean, or half the step between rows if that is larger.

#### The crystal beside its own melt

A second copy of the box was melted, and cooled to 1040 K. That melt and the crystal were each followed there for 8 ps at zero pressure. The enthalpy is from the crystal at rest. Errors are from five blocks, and are doubled, since blocks so short are correlated.

|  | Enthalpy (meV/atom) | V (Å³/atom) |
| --- | --- | --- |
| Crystal | 298.8 ± 4.7 | 25.772 ± 0.110 |
| Melt | 393.1 ± 2.8 | 34.515 ± 0.099 |

So the heat of melting at that temperature is 393.1 − 298.8 = 94 ± 6 meV per atom, and the volume changes by 34.515/25.772 − 1 = 34%. A melt that is thick at that temperature may not have had time to settle, which those errors leave out.

A surface takes away the barrier to melting, so such a melt was stacked on a slab of the crystal 34.5 Å thick, cut across the b axis where that leaves the least dipole. That gave 1134 atoms, 58.8 Å long, with two interfaces of 564 Å². Copies settled for 4 ps at each temperature and then ran for 40 ps at zero pressure. Melting takes up heat and freezing gives it out, so the enthalpy shows which side grows. The table has it in meV per atom, from the mean of each run's first three values.

| Time (ps) | 830 K | 930 K | 1040 K | 1140 K | 1240 K | 1350 K |
| --- | --- | --- | --- | --- | --- | --- |
| 1 | 3.6 | 1.2 | -1.0 | -4.3 | -5.1 | -14.6 |
| 3 | -0.6 | 0.6 | -1.9 | 1.8 | -4.1 | 3.9 |
| 5 | -3.0 | -1.7 | 2.9 | 2.5 | 9.1 | 10.7 |
| 7 | -2.8 | -8.8 | 10.1 | 12.1 | 14.5 | 9.8 |
| 9 | -7.6 | -7.2 | 8.9 | 12.3 | 12.2 | 9.9 |
| 11 | -3.9 | -0.9 | 6.3 | 24.2 | 15.4 | 20.7 |
| 13 | -4.7 | 2.4 | 3.0 | 26.9 | 19.2 | 18.4 |
| 15 | -10.1 | 1.7 | 4.0 | 21.7 | 23.5 | 16.6 |
| 17 | -7.4 | 1.1 | -1.1 | 32.5 | 21.4 | 30.0 |
| 19 | -9.5 | 5.3 | 8.8 | 37.4 | 24.5 | 24.2 |
| 21 | -7.8 | 4.6 | 4.7 | 33.3 | 24.6 | 22.4 |
| 23 | -5.7 | 5.5 | 5.9 | 31.2 | 26.8 | 16.9 |
| 25 | -8.2 | 9.0 | 18.7 | 27.2 | 27.7 | 16.4 |
| 27 | -5.3 | 6.9 | 9.7 | 25.1 | 34.2 | 17.4 |
| 29 | -11.7 | 12.6 | 17.6 | 35.3 | 32.0 | 26.7 |
| 31 | -8.8 | 5.6 | 15.1 | 34.7 | 32.8 | 29.5 |
| 33 | -5.4 | 7.0 | 19.9 | 36.3 | 34.7 | 30.5 |
| 35 | -4.6 | 6.8 | 28.5 | 22.3 | 33.3 | 26.8 |
| 37 | -10.3 | 5.6 | 23.2 | 22.8 | 36.2 | 25.3 |
| 39 | -3.0 | 5.2 | 23.1 | 26.3 | 41.4 | 26.4 |

The mean of the last three values, over the heat of melting of 94 meV per atom, is the run's rise, which is about the share of the box that melted between those times. It misses what melted sooner, so it can be small in a hot run whose slab has gone. Its error is from the scatter between successive values, taken 1.6 times since they are correlated. The table also gives the share of each element's atoms in the slab that ended within 1.5 Å of where they began, and the share of the melt's atoms within 0.7 Å of the crystal's lattice, carried on beyond its faces, at the start and at the end. A run melts if its rise is over 6% and over twice its error. If instead no element kept 30% of its places, its slab counts as gone, by melting while it settled, provided that a colder run melted. Otherwise it has only left its places, as sliding would do too. It grows if half the melt ends on the lattice, or if the enthalpy fell by 6% and the share on the lattice rose by 10 points, since a cold melt also gives out heat by relaxing.

| T (K) | Rise (%) | O kept (%) | Fe kept (%) | Co kept (%) | Zn kept (%) | Br kept (%) | Melt on the lattice (%) | Verdict |
| --- | --- | --- | --- | --- | --- | --- | --- | --- |
| 830 | -6 ± 4 | 98 | 91 | 98 | 76 | 94 | 2 to 5 | steady |
| 930 | 6 ± 3 | 13 | 26 | 68 | 10 | 41 | 2 to 2 | steady |
| 1040 | 26 ± 6 | 6 | 13 | 51 | 6 | 27 | 3 to 1 | melts |
| 1140 | 25 ± 6 | 4 | 0 | 2 | 0 | 0 | 2 to 2 | melts |
| 1240 | 39 ± 4 | 4 | 4 | 0 | 1 | 1 | 3 to 1 | melts |
| 1350 | 28 ± 6 | 0 | 0 | 0 | 1 | 0 | 3 to 2 | melts |

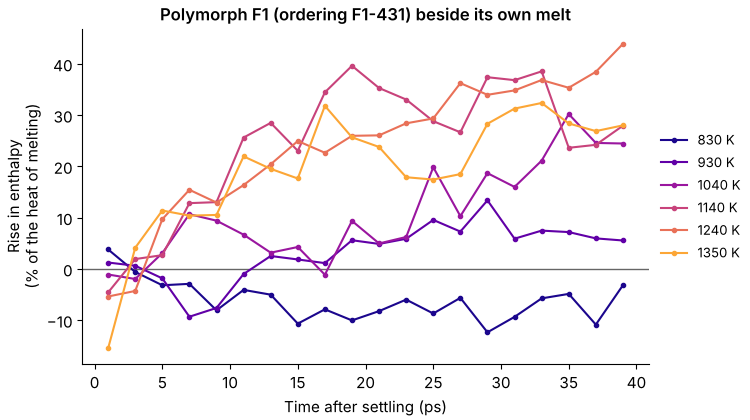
The enthalpy of a box of polymorph F1 (ordering F1-431) and its melt against time, at 6 temperatures, from each run's start and as a share of the heat of melting. A rising line is melting, and a falling one is growth or a relaxing melt. A level line is a slab that neither melts nor grows, or one that has already gone.

Beside its own melt it melted from 1040 K, and at 930 K did not clearly melt in 40 ps. It was never seen to grow, so the melting point may be well below 1040 K, and below runs in which the slab stood. A complex crystal grows far more slowly than it melts, and a slab this thin can melt a little below the bulk. This is melting to a liquid of the same composition, and a real sample may first split into other compounds, which takes longer than any of these runs.

#### Runs at fixed temperatures

Independent runs began from the crystal at rest. Each settled for 10 ps and was measured for 20 ps at zero pressure, and then ran for 20 ps in its mean cell with a weak thermostat, so that the vibrations are undisturbed. The temperatures were chosen from the runs above. The enthalpy is measured from the crystal at rest, and errors are from five blocks.

| T set (K) | T found (K) | Enthalpy (meV/atom) | V (Å³/atom) | a (Å) | b (Å) | c (Å) | α (°) | β (°) | γ (°) |
| --- | --- | --- | --- | --- | --- | --- | --- | --- | --- |
| 300 | 305 | 80.2 ± 1.1 | 24.166 ± 0.019 | 6.477 ± 0.002 | 6.481 ± 0.003 | 27.939 ± 0.017 | 93.16 ± 0.21 | 90.58 ± 0.14 | 119.82 ± 0.04 |
| 450 | 453 | 120.6 ± 0.6 | 24.408 ± 0.041 | 6.491 ± 0.006 | 6.501 ± 0.009 | 28.071 ± 0.051 | 93.16 ± 0.24 | 90.84 ± 0.21 | 119.79 ± 0.11 |
| 575 | 573 | 154.6 ± 1.8 | 24.676 ± 0.050 | 6.515 ± 0.005 | 6.525 ± 0.005 | 28.167 ± 0.063 | 92.92 ± 0.39 | 90.98 ± 0.24 | 119.80 ± 0.07 |
| 700 | 702 | 194.5 ± 2.1 | 25.098 ± 0.028 | 6.551 ± 0.006 | 6.546 ± 0.013 | 28.405 ± 0.024 | 92.94 ± 0.50 | 91.50 ± 0.30 | 119.75 ± 0.09 |
| 850 | 862 | 242.7 ± 2.6 | 25.477 ± 0.051 | 6.565 ± 0.011 | 6.598 ± 0.005 | 28.618 ± 0.074 | 93.74 ± 0.24 | 92.47 ± 0.45 | 119.69 ± 0.09 |

A run that is still changing shows a drift. These are successive tenths of each measured stretch, as the enthalpy in meV per atom and V in Å³ per atom.

| Tenth | 300 K | 450 K | 575 K | 700 K | 850 K |
| --- | --- | --- | --- | --- | --- |
| 1 | 83.0, 24.149 | 121.2, 24.396 | 157.0, 24.612 | 192.3, 25.011 | 239.6, 25.305 |
| 2 | 84.0, 24.144 | 117.4, 24.402 | 158.0, 24.889 | 189.7, 25.162 | 231.9, 25.392 |
| 3 | 83.3, 24.084 | 118.2, 24.450 | 158.5, 24.837 | 190.9, 24.997 | 239.2, 25.538 |
| 4 | 80.6, 24.118 | 120.9, 24.312 | 155.7, 24.784 | 197.6, 25.075 | 243.4, 25.339 |
| 5 | 77.8, 24.142 | 120.7, 24.363 | 155.4, 24.823 | 194.4, 25.078 | 236.2, 25.517 |
| 6 | 77.7, 24.248 | 119.2, 24.231 | 149.4, 24.558 | 193.3, 25.082 | 242.9, 25.379 |
| 7 | 78.7, 24.148 | 121.6, 24.316 | 145.2, 24.595 | 192.7, 25.220 | 248.6, 25.594 |
| 8 | 77.9, 24.216 | 123.3, 24.503 | 151.7, 24.474 | 189.3, 25.185 | 252.9, 25.720 |
| 9 | 78.7, 24.186 | 120.4, 24.565 | 156.8, 24.523 | 200.4, 25.233 | 245.6, 25.667 |
| 10 | 80.6, 24.229 | 122.6, 24.538 | 158.1, 24.668 | 204.6, 24.939 | 246.5, 25.321 |

Straight lines were put through the runs at 300, 450 and 575 K. They take the two coldest runs, and further ones for as long as the framework stands, no element diffuses and the relaxed frame stays within 3 meV per atom of the coldest's (below). A line's slope is Σ (T − T̄) y / Σ (T − T̄)², where T is the temperature found and Σ (T − T̄)² = 36043 K². With y = ln V, the volume's expansion is 2.794/36043 = 78 ± 8 × 10⁻⁶/K. The same for a, b and c gives 21 ± 5, 25 ± 3 and 30 ± 8 × 10⁻⁶/K. With y the enthalpy in meV, the heat capacity is 9994/36043 = 0.2773 meV/K per atom, or 3.22 ± 0.09 k. The errors are from the blocks' errors, or from the points' scatter about the line where that is larger. These are means over that range with classical nuclei, and a classical harmonic crystal has exactly 3 k.

#### Whether it survives

The last frame of each run was relaxed at 0 K, cell and all. A crystal that only vibrated returns to its starting energy, one that gathered defects ends above it, and an end below it is a lower structure or distortion that this box can hold. The framework counts as standing if the order's mean over the atoms is over 0.2 and some element's is over 0.3.

| T (K) | O order | Fe order | Co order | Zn order | Br order | Mean order | Relaxed energy (meV/atom) | Relaxed V (Å³/atom) | Atoms off their sites |
| --- | --- | --- | --- | --- | --- | --- | --- | --- | --- |
| 300 | 0.98 | 0.96 | 0.97 | 0.95 | 0.90 | 0.93 | 0.0 | 23.694 | 0 |
| 450 | 0.97 | 0.94 | 0.95 | 0.93 | 0.87 | 0.90 | 0.0 | 23.700 | 0 |
| 575 | 0.95 | 0.92 | 0.93 | 0.89 | 0.83 | 0.87 | 0.0 | 23.699 | 0 |
| 700 | 0.91 | 0.74 | 0.90 | 0.40 | 0.76 | 0.74 | 3.4 | 23.868 | 3 O, 9 Fe, 27 Zn, 3 Br |
| 850 | 0.63 | 0.28 | 0.38 | 0.17 | 0.28 | 0.30 | 5.1 | 23.930 | 27 O, 35 Fe, 45 Co, 41 Zn, 189 Br |

The framework stood for 50 ps at 300, 450, 575, 700 and 850 K. Relaxed at 0 K, the last frame from 300, 450 and 575 K returned to the starting structure. That from 850 K ended 5.1 meV per atom above the starting structure, with 337 atoms more than 0.7 Å from any starting site of their element, and 700 K gave a higher state too. At 850 K a fifth or more of every element lay over 0.7 Å from any starting site of that element once the last frame was relaxed, as when a layer or chain slides or a part of the box changes its form. Most O atoms were at some time over 1 Å from their first site at 700 K, though no D was resolved. Wide swings, groups that turn or tilt, and a few hops can each do that. Most Fe atoms were at some time over 1 Å from their first site at 700 K, though no D was resolved. Wide swings, groups that turn or tilt, and a few hops can each do that. Most Zn atoms were at some time over 1 Å from their first site at 700 K, though no D was resolved. Wide swings, groups that turn or tilt, and a few hops can each do that. No element's own diffusion was resolved while the framework stood.

#### Thermal motion

The atoms' paths were followed over the last 40 ps of each run.

The mean squared displacement of O, in Å²:

| Time (ps) | 300 K | 450 K | 575 K | 700 K | 850 K |
| --- | --- | --- | --- | --- | --- |
| 0.05 | 0.029 | 0.044 | 0.062 | 0.083 | 0.101 |
| 0.10 | 0.040 | 0.060 | 0.083 | 0.127 | 0.159 |
| 0.15 | 0.052 | 0.077 | 0.105 | 0.158 | 0.192 |
| 0.25 | 0.065 | 0.096 | 0.133 | 0.215 | 0.270 |
| 0.45 | 0.075 | 0.103 | 0.149 | 0.261 | 0.346 |
| 0.75 | 0.085 | 0.106 | 0.163 | 0.295 | 0.420 |
| 1.35 | 0.104 | 0.111 | 0.214 | 0.348 | 0.538 |
| 2.30 | 0.108 | 0.118 | 0.221 | 0.453 | 0.765 |
| 4.00 | 0.071 | 0.095 | 0.138 | 0.420 | 1.019 |
| 6.00 | 0.092 | 0.113 | 0.213 | 0.391 | 1.279 |
| 8.00 | 0.084 | 0.103 | 0.167 | 0.462 | 1.481 |
| 10.00 | 0.084 | 0.106 | 0.215 | 0.444 | 1.407 |
| 12.00 | 0.090 | 0.107 | 0.161 | 0.375 | 1.518 |
| 14.00 | 0.073 | 0.104 | 0.234 | 0.483 | 1.266 |
| 16.00 | 0.106 | 0.108 | 0.176 | 0.514 | 1.292 |

The mean squared displacement of Fe, in Å²:

| Time (ps) | 300 K | 450 K | 575 K | 700 K | 850 K |
| --- | --- | --- | --- | --- | --- |
| 0.05 | 0.028 | 0.041 | 0.052 | 0.065 | 0.079 |
| 0.10 | 0.066 | 0.099 | 0.126 | 0.165 | 0.200 |
| 0.15 | 0.081 | 0.124 | 0.163 | 0.226 | 0.279 |
| 0.25 | 0.104 | 0.160 | 0.211 | 0.317 | 0.399 |
| 0.45 | 0.101 | 0.151 | 0.206 | 0.344 | 0.469 |
| 0.75 | 0.114 | 0.169 | 0.227 | 0.373 | 0.536 |
| 1.35 | 0.135 | 0.177 | 0.268 | 0.436 | 0.668 |
| 2.30 | 0.123 | 0.160 | 0.256 | 0.520 | 0.867 |
| 4.00 | 0.102 | 0.143 | 0.204 | 0.472 | 1.053 |
| 6.00 | 0.114 | 0.148 | 0.244 | 0.477 | 1.366 |
| 8.00 | 0.112 | 0.157 | 0.241 | 0.523 | 1.545 |
| 10.00 | 0.113 | 0.153 | 0.235 | 0.537 | 1.720 |
| 12.00 | 0.113 | 0.156 | 0.234 | 0.479 | 2.006 |
| 14.00 | 0.105 | 0.174 | 0.256 | 0.583 | 1.967 |
| 16.00 | 0.125 | 0.167 | 0.214 | 0.610 | 2.009 |

The mean squared displacement of Co, in Å²:

| Time (ps) | 300 K | 450 K | 575 K | 700 K | 850 K |
| --- | --- | --- | --- | --- | --- |
| 0.05 | 0.027 | 0.041 | 0.052 | 0.062 | 0.078 |
| 0.10 | 0.066 | 0.103 | 0.131 | 0.159 | 0.202 |
| 0.15 | 0.081 | 0.130 | 0.170 | 0.213 | 0.279 |
| 0.25 | 0.108 | 0.168 | 0.215 | 0.281 | 0.374 |
| 0.45 | 0.099 | 0.149 | 0.199 | 0.277 | 0.378 |
| 0.75 | 0.123 | 0.178 | 0.232 | 0.289 | 0.390 |
| 1.35 | 0.129 | 0.180 | 0.279 | 0.322 | 0.478 |
| 2.30 | 0.107 | 0.157 | 0.244 | 0.315 | 0.543 |
| 4.00 | 0.107 | 0.148 | 0.209 | 0.293 | 0.560 |
| 6.00 | 0.095 | 0.156 | 0.246 | 0.322 | 0.675 |
| 8.00 | 0.113 | 0.162 | 0.249 | 0.299 | 0.789 |
| 10.00 | 0.113 | 0.163 | 0.225 | 0.316 | 0.897 |
| 12.00 | 0.104 | 0.160 | 0.232 | 0.288 | 1.023 |
| 14.00 | 0.124 | 0.173 | 0.228 | 0.308 | 1.204 |
| 16.00 | 0.110 | 0.153 | 0.210 | 0.322 | 1.350 |

The mean squared displacement of Zn, in Å²:

| Time (ps) | 300 K | 450 K | 575 K | 700 K | 850 K |
| --- | --- | --- | --- | --- | --- |
| 0.05 | 0.023 | 0.034 | 0.045 | 0.057 | 0.067 |
| 0.10 | 0.059 | 0.089 | 0.119 | 0.154 | 0.183 |
| 0.15 | 0.087 | 0.133 | 0.180 | 0.246 | 0.292 |
| 0.25 | 0.114 | 0.182 | 0.254 | 0.386 | 0.476 |
| 0.45 | 0.107 | 0.171 | 0.253 | 0.489 | 0.653 |
| 0.75 | 0.115 | 0.174 | 0.257 | 0.554 | 0.784 |
| 1.35 | 0.136 | 0.183 | 0.310 | 0.656 | 0.983 |
| 2.30 | 0.132 | 0.182 | 0.312 | 0.787 | 1.266 |
| 4.00 | 0.107 | 0.163 | 0.239 | 0.742 | 1.601 |
| 6.00 | 0.121 | 0.181 | 0.301 | 0.784 | 1.938 |
| 8.00 | 0.116 | 0.174 | 0.277 | 0.889 | 2.014 |
| 10.00 | 0.122 | 0.178 | 0.312 | 0.924 | 2.067 |
| 12.00 | 0.124 | 0.175 | 0.262 | 0.886 | 2.242 |
| 14.00 | 0.109 | 0.170 | 0.343 | 1.069 | 2.126 |
| 16.00 | 0.135 | 0.176 | 0.298 | 1.209 | 2.152 |

The mean squared displacement of Br, in Å²:

| Time (ps) | 300 K | 450 K | 575 K | 700 K | 850 K |
| --- | --- | --- | --- | --- | --- |
| 0.05 | 0.021 | 0.032 | 0.040 | 0.050 | 0.061 |
| 0.10 | 0.061 | 0.092 | 0.117 | 0.147 | 0.180 |
| 0.15 | 0.088 | 0.135 | 0.172 | 0.223 | 0.275 |
| 0.25 | 0.100 | 0.154 | 0.200 | 0.279 | 0.352 |
| 0.45 | 0.107 | 0.158 | 0.206 | 0.300 | 0.383 |
| 0.75 | 0.114 | 0.164 | 0.215 | 0.311 | 0.415 |
| 1.35 | 0.130 | 0.176 | 0.265 | 0.372 | 0.532 |
| 2.30 | 0.117 | 0.157 | 0.245 | 0.417 | 0.665 |
| 4.00 | 0.106 | 0.146 | 0.202 | 0.390 | 0.781 |
| 6.00 | 0.105 | 0.153 | 0.238 | 0.402 | 0.988 |
| 8.00 | 0.113 | 0.157 | 0.241 | 0.416 | 1.121 |
| 10.00 | 0.115 | 0.159 | 0.222 | 0.415 | 1.300 |
| 12.00 | 0.110 | 0.158 | 0.223 | 0.370 | 1.470 |
| 14.00 | 0.112 | 0.172 | 0.238 | 0.439 | 1.514 |
| 16.00 | 0.119 | 0.153 | 0.207 | 0.442 | 1.537 |

U is the variance of an atom's position along one direction, for the atoms that kept to one site, with their mean position over each picosecond within 1 Å of it, and B = 8π²U is the thermal factor that diffraction would measure. Their errors are from the scatter among copies of one site, and from how far the run was off its temperature, and are doubled, since the copies don't move independently. The counts and the furthest move compare an atom's mean position in the last picosecond with that in the first, so they leave out vibration and fast turning. D is a sixth of the slope of the mean squared displacement, between a tenth and four tenths of the run. It is resolved if it's over three times its error, from resampling the atoms, and ten atoms went beyond 2 Å, or if it's over twice its error and five went beyond 6 Å. The element then diffuses if two went beyond 6 Å, and otherwise D is an upper limit. Short of that, it changes place if any atom went beyond 2 Å, and strays if over a quarter of its atoms didn't keep to one site. Otherwise it vibrates, off its site if half its atoms ended over 0.5 Å from any. The box counts as shifted if a fifth of every element went beyond 2 Å, or lay off its sites once relaxed (half, if that changed the energy by over 1.5 meV per atom). U and B are then upper limits, and only an element that went half as far again as any other gets a D.

| T (K) | Element | Atoms | Kept one site | Median from a site (Å) | U (Å²) | B (Å²) | Over 2 Å | Over 6 Å | Furthest (Å) | D (cm²/s) | Verdict |
| --- | --- | --- | --- | --- | --- | --- | --- | --- | --- | --- | --- |
| 300 | O | 27 | 27 | 0.10 | 0.0142 ± 0.0005 | 1.12 ± 0.04 | 0 | 0 | 0.2 | not resolved | vibrates |
| 300 | Fe | 45 | 45 | 0.11 | 0.0188 ± 0.0006 | 1.49 ± 0.05 | 0 | 0 | 0.2 | not resolved | vibrates |
| 300 | Co | 45 | 45 | 0.04 | 0.0182 ± 0.0006 | 1.43 ± 0.05 | 0 | 0 | 0.2 | not resolved | vibrates |
| 300 | Zn | 45 | 45 | 0.11 | 0.0197 ± 0.0007 | 1.55 ± 0.06 | 0 | 0 | 0.2 | not resolved | vibrates |
| 300 | Br | 216 | 216 | 0.07 | 0.0185 ± 0.0006 | 1.46 ± 0.05 | 0 | 0 | 0.3 | not resolved | vibrates |
| 450 | O | 27 | 27 | 0.06 | 0.0172 ± 0.0003 | 1.36 ± 0.03 | 0 | 0 | 0.1 | not resolved | vibrates |
| 450 | Fe | 45 | 45 | 0.09 | 0.0264 ± 0.0005 | 2.09 ± 0.04 | 0 | 0 | 0.4 | not resolved | vibrates |
| 450 | Co | 45 | 45 | 0.10 | 0.0268 ± 0.0005 | 2.12 ± 0.04 | 0 | 0 | 0.2 | not resolved | vibrates |
| 450 | Zn | 45 | 44 | 0.08 | 0.0292 ± 0.0011 | 2.30 ± 0.08 | 0 | 0 | 0.5 | not resolved | vibrates |
| 450 | Br | 216 | 216 | 0.10 | 0.0263 ± 0.0004 | 2.07 ± 0.03 | 0 | 0 | 0.5 | not resolved | vibrates |
| 575 | O | 27 | 27 | 0.14 | 0.0307 ± 0.0006 | 2.43 ± 0.05 | 0 | 0 | 0.8 | not resolved | vibrates |
| 575 | Fe | 45 | 45 | 0.12 | 0.0389 ± 0.0007 | 3.07 ± 0.06 | 0 | 0 | 0.7 | not resolved | vibrates |
| 575 | Co | 45 | 45 | 0.17 | 0.0387 ± 0.0006 | 3.05 ± 0.05 | 0 | 0 | 0.2 | not resolved | vibrates |
| 575 | Zn | 45 | 38 | 0.16 | 0.0455 ± 0.0011 | 3.59 ± 0.09 | 0 | 0 | 1.4 | not resolved | vibrates |
| 575 | Br | 216 | 216 | 0.16 | 0.0376 ± 0.0004 | 2.97 ± 0.03 | 0 | 0 | 0.7 | not resolved | vibrates |
| 700 | O | 27 | 13 | 0.25 | 0.0650 ± 0.0021 | 5.14 ± 0.17 | 0 | 0 | 0.6 | not resolved | strays |
| 700 | Fe | 45 | 13 | 0.25 | 0.0652 ± 0.0018 | 5.14 ± 0.14 | 0 | 0 | 0.7 | not resolved | strays |
| 700 | Co | 45 | 45 | 0.14 | 0.0507 ± 0.0009 | 4.00 ± 0.07 | 0 | 0 | 0.7 | not resolved | vibrates |
| 700 | Zn | 45 | 3 | 0.87 | none | none | 0 | 0 | 1.3 | not resolved | strays |
| 700 | Br | 216 | 164 | 0.19 | 0.0600 ± 0.0006 | 4.74 ± 0.05 | 0 | 0 | 0.9 | not resolved | vibrates |
| 850 | O | 27 | 0 | 1.60 | none | none | 2 | 0 | 2.2 | not given | box shifted |
| 850 | Fe | 45 | 0 | 1.67 | none | none | 13 | 0 | 4.6 | not given | box shifted |
| 850 | Co | 45 | 27 | 0.84 | at most 0.0952 | at most 7.52 | 18 | 0 | 2.4 | not given | box shifted |
| 850 | Zn | 45 | 0 | 1.70 | none | none | 10 | 0 | 2.6 | not given | box shifted |
| 850 | Br | 216 | 54 | 1.10 | at most 0.0865 | at most 6.83 | 57 | 0 | 2.4 | not given | box shifted |

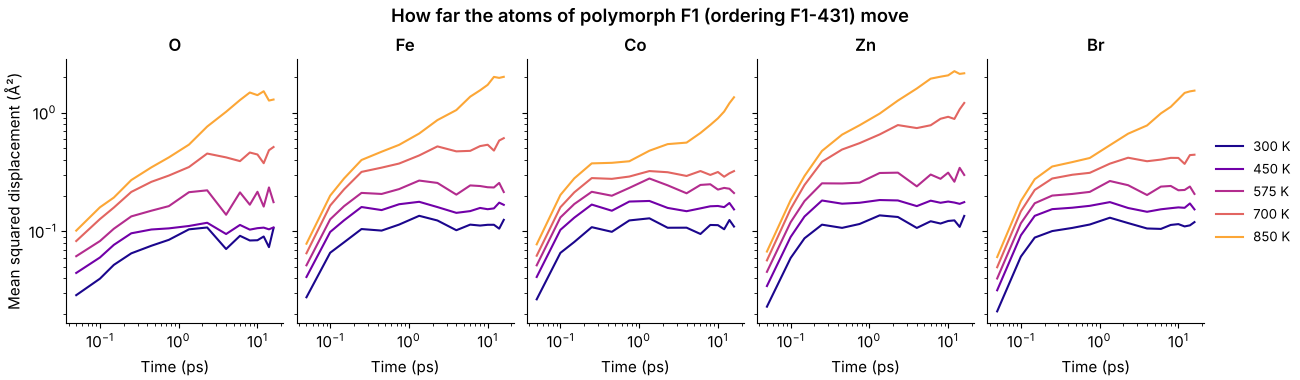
Each element's mean squared displacement against time in polymorph F1 (ordering F1-431), with no defects put in. A level line is bounded motion, such as vibration or a group's turning, and one that keeps rising is hopping, diffusion or the sliding of layers or chains.

#### Radial distributions

g(r) is the density of one element's atoms at a distance r from another's, over their mean density. It was gathered in the mean cell in steps of 0.05 Å, and is printed in steps of 0.1 Å from the first that isn't empty.

At 300 K:

| r (Å) | O–O | O–Fe | O–Co | O–Zn | O–Br | Fe–Fe | Fe–Co | Fe–Zn | Fe–Br | Co–Co | Co–Zn | Co–Br | Zn–Zn | Zn–Br | Br–Br |
| --- | --- | --- | --- | --- | --- | --- | --- | --- | --- | --- | --- | --- | --- | --- | --- |
| 1.75 | 0 | 0 | 0 | 0.11 | 0 | 0 | 0 | 0 | 0 | 0 | 0 | 0 | 0 | 0 | 0 |
| 1.85 | 0 | 4.01 | 0 | 12.74 | 0 | 0 | 0 | 0 | 0 | 0 | 0 | 0 | 0 | 0 | 0 |
| 1.95 | 0 | 23.95 | 0 | 48.10 | 0 | 0 | 0 | 0 | 0 | 0 | 0 | 0 | 0 | 0 | 0 |
| 2.05 | 0 | 13.04 | 0 | 32.27 | 0 | 0 | 0 | 0 | 0 | 0 | 0 | 0 | 0 | 0 | 0 |
| 2.15 | 0 | 3.54 | 0 | 9.64 | 0 | 0 | 0 | 0 | 0 | 0 | 0 | 0 | 0 | 0 | 0 |
| 2.25 | 0 | 3.79 | 0 | 2.86 | 0 | 0 | 0 | 0 | 0.01 | 0 | 0 | 0 | 0 | 0.68 | 0 |
| 2.35 | 0 | 2.51 | 0 | 1.09 | 0 | 0 | 0 | 0 | 0.27 | 0 | 0 | 0.39 | 0 | 3.50 | 0 |
| 2.45 | 0 | 0.68 | 0 | 0.32 | 0 | 0 | 0 | 0 | 2.50 | 0 | 0 | 4.13 | 0 | 4.13 | 0 |
| 2.55 | 0 | 0.24 | 0 | 0.07 | 0 | 0 | 0 | 0 | 7.54 | 0 | 0 | 11.38 | 0.06 | 3.25 | 0 |
| 2.65 | 0.11 | 0.05 | 0 | 0.05 | 0 | 0 | 0 | 0.01 | 7.56 | 0 | 0 | 9.56 | 0.59 | 2.04 | 0 |
| 2.75 | 2.51 | 0.02 | 0 | 0.02 | 0 | 0 | 0 | 0.26 | 3.76 | 0 | 0 | 3.49 | 3.23 | 0.94 | 0 |
| 2.85 | 9.60 | 0.03 | 0 | 0.01 | 0 | 0.09 | 0 | 1.12 | 1.24 | 0 | 0 | 0.74 | 3.37 | 0.35 | 0 |
| 2.95 | 10.10 | 0.03 | 0 | 0.08 | 0.01 | 0.56 | 0 | 1.97 | 0.37 | 0 | 0 | 0.16 | 1.39 | 0.13 | 0 |
| 3.05 | 9.08 | 0.18 | 0 | 0.18 | 0.18 | 1.50 | 0 | 3.20 | 0.08 | 0 | 0 | 0.01 | 3.16 | 0.10 | 0 |
| 3.15 | 12.76 | 0.55 | 0 | 0.61 | 0.71 | 2.45 | 0 | 3.07 | 0.03 | 0 | 0 | 0.01 | 7.44 | 0.14 | 0 |
| 3.25 | 18.03 | 1.19 | 0 | 1.05 | 1.60 | 1.43 | 0.01 | 2.59 | 0.01 | 0 | 0 | 0 | 8.46 | 0.24 | 0.01 |
| 3.35 | 15.27 | 1.45 | 0 | 1.44 | 2.17 | 0.51 | 0.01 | 4.06 | 0 | 0.06 | 0 | 0 | 6.79 | 0.41 | 0.17 |
| 3.45 | 10.45 | 1.27 | 0 | 1.86 | 2.30 | 0.53 | 0.34 | 6.33 | 0 | 0.88 | 0 | 0 | 6.65 | 0.47 | 1.03 |
| 3.55 | 7.99 | 1.20 | 0 | 2.50 | 2.37 | 1.11 | 1.28 | 7.35 | 0.01 | 4.81 | 0 | 0 | 4.42 | 0.49 | 3.21 |
| 3.65 | 5.46 | 1.81 | 0 | 3.87 | 2.66 | 3.24 | 3.39 | 7.32 | 0.03 | 13.40 | 0 | 0 | 2.25 | 0.49 | 5.57 |
| 3.75 | 1.40 | 2.25 | 0 | 5.47 | 2.67 | 4.39 | 4.31 | 6.25 | 0.09 | 19.04 | 0 | 0 | 0.87 | 0.54 | 5.86 |
| 3.85 | 0.11 | 2.29 | 0 | 5.54 | 2.32 | 3.18 | 3.10 | 4.00 | 0.20 | 12.27 | 0 | 0 | 0.27 | 0.60 | 4.25 |
| 3.95 | 0 | 2.02 | 0 | 4.66 | 1.51 | 1.10 | 1.09 | 2.03 | 0.34 | 4.06 | 0 | 0 | 0.13 | 0.66 | 2.57 |
| 4.05 | 0 | 1.44 | 0 | 3.39 | 0.82 | 0.24 | 0.25 | 0.83 | 0.36 | 0.71 | 0 | 0 | 0.36 | 0.62 | 1.45 |
| 4.15 | 0 | 1.47 | 0 | 2.49 | 0.40 | 0.08 | 0.03 | 0.63 | 0.38 | 0.03 | 0 | 0.03 | 0.56 | 0.57 | 0.78 |
| 4.25 | 0 | 1.03 | 0 | 1.75 | 0.26 | 0.06 | 0 | 0.54 | 0.49 | 0.01 | 0 | 0.19 | 0.84 | 0.64 | 0.43 |
| 4.35 | 0 | 0.66 | 0 | 1.11 | 0.16 | 0.27 | 0 | 0.62 | 0.79 | 0 | 0 | 0.84 | 0.68 | 0.93 | 0.25 |
| 4.45 | 0 | 0.50 | 0 | 0.55 | 0.10 | 0.67 | 0 | 0.76 | 1.44 | 0 | 0 | 2.08 | 0.59 | 1.09 | 0.13 |
| 4.55 | 0 | 1.05 | 0 | 0.27 | 0.05 | 0.82 | 0 | 0.86 | 1.88 | 0 | 0 | 2.97 | 0.21 | 1.12 | 0.09 |
| 4.65 | 0 | 2.11 | 0 | 0.35 | 0.02 | 0.66 | 0 | 0.70 | 1.74 | 0 | 0 | 2.40 | 0.07 | 0.97 | 0.08 |
| 4.75 | 0 | 3.12 | 0 | 1.30 | 0.04 | 0.38 | 0 | 0.35 | 1.15 | 0 | 0 | 1.29 | 0.01 | 0.80 | 0.07 |
| 4.85 | 0 | 2.17 | 0 | 2.69 | 0.10 | 0.12 | 0 | 0.10 | 0.72 | 0 | 0 | 0.62 | 0.02 | 0.84 | 0.08 |
| 4.95 | 0.24 | 0.85 | 0 | 3.60 | 0.16 | 0.05 | 0 | 0.10 | 0.70 | 0 | 0 | 0.60 | 0.05 | 1.02 | 0.19 |
| 5.05 | 0.73 | 0.66 | 0 | 5.16 | 0.21 | 0.01 | 0 | 0.24 | 0.85 | 0 | 0 | 0.80 | 0.22 | 1.02 | 0.55 |
| 5.15 | 1.92 | 1.21 | 0 | 4.91 | 0.25 | 0 | 0 | 0.68 | 0.93 | 0 | 0 | 1.05 | 1.08 | 1.01 | 1.08 |
| 5.25 | 2.49 | 1.60 | 0 | 3.76 | 0.33 | 0 | 0 | 0.94 | 0.92 | 0 | 0 | 1.03 | 2.07 | 0.99 | 1.27 |
| 5.35 | 2.19 | 1.60 | 0 | 2.31 | 0.54 | 0.03 | 0 | 1.07 | 0.78 | 0 | 0 | 0.78 | 3.29 | 1.03 | 1.07 |
| 5.45 | 3.53 | 1.39 | 0 | 1.77 | 0.77 | 0.17 | 0 | 0.73 | 0.65 | 0 | 0 | 0.49 | 3.76 | 1.10 | 0.80 |
| 5.55 | 5.43 | 0.89 | 0 | 2.05 | 1.07 | 0.43 | 0 | 0.78 | 0.59 | 0 | 0 | 0.35 | 3.79 | 1.02 | 0.59 |
| 5.65 | 5.86 | 0.56 | 0 | 1.93 | 1.20 | 0.64 | 0 | 0.88 | 0.87 | 0 | 0.01 | 0.73 | 2.92 | 1.02 | 0.36 |
| 5.75 | 4.16 | 0.55 | 0 | 1.23 | 1.21 | 0.51 | 0.02 | 1.20 | 1.55 | 0 | 0.01 | 1.99 | 1.99 | 1.09 | 0.24 |
| 5.85 | 2.96 | 0.40 | 0 | 0.76 | 1.09 | 0.25 | 0.04 | 1.26 | 2.39 | 0.01 | 0.05 | 3.58 | 1.58 | 1.23 | 0.21 |
| 5.95 | 2.08 | 0.21 | 0 | 0.51 | 1.10 | 0.22 | 0.06 | 1.06 | 2.55 | 0 | 0.06 | 3.63 | 0.98 | 1.21 | 0.26 |

At 450 K:

| r (Å) | O–O | O–Fe | O–Co | O–Zn | O–Br | Fe–Fe | Fe–Co | Fe–Zn | Fe–Br | Co–Co | Co–Zn | Co–Br | Zn–Zn | Zn–Br | Br–Br |
| --- | --- | --- | --- | --- | --- | --- | --- | --- | --- | --- | --- | --- | --- | --- | --- |
| 1.75 | 0 | 0 | 0 | 0.46 | 0 | 0 | 0 | 0 | 0 | 0 | 0 | 0 | 0 | 0 | 0 |
| 1.85 | 0 | 6.56 | 0 | 15.89 | 0 | 0 | 0 | 0 | 0 | 0 | 0 | 0 | 0 | 0 | 0 |
| 1.95 | 0 | 20.89 | 0 | 43.91 | 0 | 0 | 0 | 0 | 0 | 0 | 0 | 0 | 0 | 0 | 0 |
| 2.05 | 0 | 13.25 | 0 | 29.84 | 0 | 0 | 0 | 0 | 0 | 0 | 0 | 0 | 0 | 0 | 0 |
| 2.15 | 0 | 4.84 | 0 | 11.03 | 0 | 0 | 0 | 0 | 0 | 0 | 0 | 0 | 0 | 0.03 | 0 |
| 2.25 | 0 | 3.15 | 0 | 3.86 | 0 | 0 | 0 | 0 | 0.03 | 0 | 0 | 0.02 | 0 | 0.94 | 0 |
| 2.35 | 0 | 1.88 | 0 | 1.17 | 0 | 0 | 0 | 0 | 0.51 | 0 | 0 | 0.92 | 0 | 3.60 | 0 |
| 2.45 | 0 | 0.81 | 0 | 0.78 | 0 | 0 | 0 | 0 | 3.38 | 0 | 0 | 5.38 | 0 | 3.98 | 0 |
| 2.55 | 0 | 0.41 | 0 | 0.28 | 0 | 0 | 0 | 0.01 | 6.44 | 0 | 0 | 9.31 | 0.11 | 2.85 | 0 |
| 2.65 | 0.23 | 0.28 | 0 | 0.19 | 0 | 0.02 | 0 | 0.05 | 6.45 | 0 | 0 | 8.14 | 0.94 | 1.84 | 0 |
| 2.75 | 2.22 | 0.13 | 0 | 0.05 | 0 | 0.08 | 0 | 0.43 | 3.94 | 0 | 0 | 3.95 | 2.39 | 0.97 | 0 |
| 2.85 | 8.22 | 0.07 | 0 | 0.10 | 0 | 0.25 | 0 | 0.99 | 1.68 | 0 | 0 | 1.51 | 2.90 | 0.52 | 0 |
| 2.95 | 10.77 | 0.08 | 0 | 0.18 | 0.04 | 0.68 | 0 | 2.06 | 0.67 | 0 | 0 | 0.53 | 2.33 | 0.28 | 0 |
| 3.05 | 9.96 | 0.27 | 0 | 0.31 | 0.20 | 1.46 | 0 | 2.97 | 0.24 | 0 | 0 | 0.15 | 3.67 | 0.19 | 0 |
| 3.15 | 14.23 | 0.55 | 0 | 0.46 | 0.86 | 1.86 | 0 | 3.01 | 0.08 | 0 | 0 | 0.05 | 6.71 | 0.20 | 0.01 |
| 3.25 | 14.80 | 1.03 | 0 | 1.02 | 1.46 | 1.76 | 0.02 | 3.23 | 0.02 | 0.03 | 0 | 0.01 | 7.87 | 0.22 | 0.06 |
| 3.35 | 15.95 | 1.24 | 0 | 1.34 | 1.94 | 0.57 | 0.17 | 4.28 | 0.01 | 0.40 | 0 | 0.01 | 7.68 | 0.34 | 0.38 |
| 3.45 | 10.29 | 1.24 | 0 | 2.06 | 2.18 | 0.64 | 0.44 | 5.82 | 0.02 | 1.93 | 0 | 0 | 5.45 | 0.43 | 1.43 |
| 3.55 | 8.78 | 1.51 | 0 | 2.66 | 2.62 | 1.47 | 1.47 | 6.86 | 0.02 | 6.30 | 0 | 0 | 4.43 | 0.51 | 3.24 |
| 3.65 | 5.76 | 1.90 | 0 | 3.89 | 2.69 | 2.81 | 2.82 | 6.50 | 0.07 | 11.52 | 0 | 0 | 2.61 | 0.58 | 4.71 |
| 3.75 | 1.69 | 1.99 | 0 | 5.41 | 2.61 | 3.57 | 3.65 | 5.83 | 0.12 | 14.36 | 0 | 0 | 1.19 | 0.55 | 5.05 |
| 3.85 | 0.36 | 2.18 | 0 | 5.32 | 2.20 | 3.01 | 3.09 | 4.08 | 0.19 | 11.95 | 0 | 0 | 0.66 | 0.58 | 4.17 |
| 3.95 | 0.05 | 1.99 | 0 | 4.42 | 1.58 | 1.55 | 1.50 | 2.46 | 0.27 | 6.21 | 0 | 0 | 0.45 | 0.62 | 2.84 |
| 4.05 | 0 | 1.73 | 0 | 3.37 | 0.93 | 0.60 | 0.53 | 1.62 | 0.37 | 2.14 | 0 | 0.02 | 0.54 | 0.60 | 1.71 |
| 4.15 | 0 | 1.31 | 0 | 2.27 | 0.47 | 0.21 | 0.16 | 0.91 | 0.43 | 0.58 | 0 | 0.13 | 0.65 | 0.62 | 1.01 |
| 4.25 | 0 | 1.17 | 0 | 1.98 | 0.26 | 0.17 | 0.02 | 0.70 | 0.54 | 0.09 | 0 | 0.41 | 0.67 | 0.73 | 0.57 |
| 4.35 | 0 | 0.77 | 0 | 1.31 | 0.14 | 0.31 | 0 | 0.67 | 0.87 | 0 | 0 | 1.00 | 0.62 | 0.84 | 0.34 |
| 4.45 | 0 | 0.69 | 0 | 0.65 | 0.11 | 0.53 | 0 | 0.83 | 1.32 | 0 | 0 | 1.80 | 0.40 | 1.01 | 0.19 |
| 4.55 | 0 | 1.04 | 0 | 0.49 | 0.05 | 0.65 | 0 | 0.70 | 1.64 | 0 | 0 | 2.27 | 0.22 | 1.02 | 0.12 |
| 4.65 | 0 | 1.78 | 0 | 0.57 | 0.05 | 0.67 | 0 | 0.62 | 1.60 | 0 | 0 | 2.16 | 0.10 | 0.93 | 0.10 |
| 4.75 | 0 | 2.68 | 0 | 1.40 | 0.08 | 0.37 | 0 | 0.37 | 1.20 | 0 | 0 | 1.59 | 0.03 | 0.90 | 0.10 |
| 4.85 | 0.02 | 2.24 | 0 | 2.50 | 0.09 | 0.24 | 0 | 0.19 | 0.89 | 0 | 0 | 0.94 | 0.10 | 0.93 | 0.13 |
| 4.95 | 0.25 | 1.30 | 0 | 3.49 | 0.14 | 0.08 | 0 | 0.19 | 0.77 | 0 | 0 | 0.73 | 0.15 | 0.94 | 0.28 |
| 5.05 | 0.84 | 0.85 | 0 | 4.49 | 0.19 | 0.04 | 0 | 0.38 | 0.79 | 0 | 0 | 0.78 | 0.54 | 0.98 | 0.61 |
| 5.15 | 1.44 | 1.20 | 0 | 4.41 | 0.24 | 0.01 | 0 | 0.57 | 0.80 | 0 | 0 | 0.88 | 1.01 | 0.98 | 0.93 |
| 5.25 | 2.25 | 1.37 | 0 | 3.68 | 0.35 | 0.02 | 0 | 0.90 | 0.88 | 0 | 0 | 0.90 | 1.87 | 1.04 | 1.04 |
| 5.35 | 2.70 | 1.60 | 0 | 2.81 | 0.52 | 0.03 | 0 | 0.86 | 0.78 | 0 | 0 | 0.76 | 2.60 | 1.09 | 0.99 |
| 5.45 | 3.86 | 1.21 | 0 | 2.25 | 0.78 | 0.18 | 0 | 0.90 | 0.72 | 0 | 0 | 0.62 | 3.15 | 1.11 | 0.78 |
| 5.55 | 4.64 | 0.93 | 0 | 2.00 | 0.98 | 0.40 | 0 | 0.83 | 0.73 | 0 | 0.01 | 0.64 | 3.58 | 1.04 | 0.59 |
| 5.65 | 5.11 | 0.70 | 0 | 1.69 | 1.15 | 0.55 | 0.02 | 0.91 | 1.03 | 0 | 0.01 | 1.13 | 3.11 | 1.07 | 0.44 |
| 5.75 | 4.78 | 0.53 | 0 | 1.40 | 1.17 | 0.53 | 0.01 | 1.13 | 1.58 | 0.01 | 0.03 | 1.93 | 2.45 | 1.08 | 0.33 |
| 5.85 | 3.09 | 0.42 | 0 | 0.99 | 1.21 | 0.35 | 0.03 | 1.07 | 2.04 | 0 | 0.04 | 2.87 | 1.69 | 1.15 | 0.29 |
| 5.95 | 2.34 | 0.33 | 0 | 0.81 | 1.13 | 0.31 | 0.07 | 0.99 | 2.23 | 0.11 | 0.07 | 3.03 | 1.23 | 1.11 | 0.33 |

At 575 K:

| r (Å) | O–O | O–Fe | O–Co | O–Zn | O–Br | Fe–Fe | Fe–Co | Fe–Zn | Fe–Br | Co–Co | Co–Zn | Co–Br | Zn–Zn | Zn–Br | Br–Br |
| --- | --- | --- | --- | --- | --- | --- | --- | --- | --- | --- | --- | --- | --- | --- | --- |
| 1.75 | 0 | 0.55 | 0 | 1.02 | 0 | 0 | 0 | 0 | 0 | 0 | 0 | 0 | 0 | 0 | 0 |
| 1.85 | 0 | 7.93 | 0 | 18.28 | 0 | 0 | 0 | 0 | 0 | 0 | 0 | 0 | 0 | 0 | 0 |
| 1.95 | 0 | 19.82 | 0 | 40.36 | 0 | 0 | 0 | 0 | 0 | 0 | 0 | 0 | 0 | 0 | 0 |
| 2.05 | 0 | 12.18 | 0 | 28.23 | 0 | 0 | 0 | 0 | 0 | 0 | 0 | 0 | 0 | 0 | 0 |
| 2.15 | 0 | 5.38 | 0 | 11.95 | 0 | 0 | 0 | 0 | 0 | 0 | 0 | 0 | 0 | 0.08 | 0 |
| 2.25 | 0 | 3.05 | 0 | 4.53 | 0 | 0 | 0 | 0 | 0.06 | 0 | 0 | 0.11 | 0 | 1.01 | 0 |
| 2.35 | 0 | 1.84 | 0 | 1.77 | 0 | 0 | 0 | 0 | 0.89 | 0 | 0 | 1.36 | 0 | 3.44 | 0 |
| 2.45 | 0 | 0.92 | 0 | 0.76 | 0 | 0 | 0 | 0 | 3.58 | 0 | 0 | 5.46 | 0 | 4.10 | 0 |
| 2.55 | 0 | 0.45 | 0 | 0.41 | 0 | 0 | 0 | 0.02 | 6.09 | 0 | 0 | 8.66 | 0.18 | 2.70 | 0 |
| 2.65 | 0.69 | 0.23 | 0 | 0.37 | 0 | 0 | 0 | 0.19 | 5.63 | 0 | 0 | 7.26 | 1.06 | 1.70 | 0 |
| 2.75 | 2.36 | 0.21 | 0 | 0.08 | 0 | 0.10 | 0 | 0.36 | 3.84 | 0 | 0 | 4.14 | 2.41 | 1.02 | 0 |
| 2.85 | 7.15 | 0.21 | 0 | 0.30 | 0.01 | 0.32 | 0 | 1.10 | 1.96 | 0 | 0 | 1.88 | 2.62 | 0.55 | 0 |
| 2.95 | 10.89 | 0.31 | 0 | 0.29 | 0.06 | 1.01 | 0 | 2.03 | 0.84 | 0 | 0 | 0.75 | 2.71 | 0.36 | 0 |
| 3.05 | 11.34 | 0.33 | 0 | 0.37 | 0.33 | 1.60 | 0 | 2.77 | 0.40 | 0 | 0 | 0.32 | 4.14 | 0.27 | 0 |
| 3.15 | 12.25 | 0.64 | 0 | 0.63 | 0.80 | 1.67 | 0 | 3.02 | 0.17 | 0.09 | 0 | 0.11 | 6.64 | 0.28 | 0.01 |
| 3.25 | 14.83 | 0.94 | 0 | 0.97 | 1.43 | 1.32 | 0.01 | 3.71 | 0.07 | 0.21 | 0 | 0.05 | 7.36 | 0.29 | 0.12 |
| 3.35 | 14.52 | 1.17 | 0 | 1.46 | 1.86 | 0.86 | 0.22 | 4.37 | 0.04 | 0.91 | 0 | 0.02 | 7.01 | 0.34 | 0.57 |
| 3.45 | 10.99 | 1.35 | 0 | 2.00 | 2.18 | 0.81 | 0.52 | 5.63 | 0.03 | 2.38 | 0 | 0.01 | 5.40 | 0.40 | 1.58 |
| 3.55 | 9.00 | 1.32 | 0 | 2.59 | 2.53 | 1.56 | 1.42 | 6.37 | 0.05 | 6.30 | 0 | 0 | 4.27 | 0.48 | 3.14 |
| 3.65 | 5.87 | 1.59 | 0 | 3.99 | 2.69 | 2.58 | 2.61 | 6.12 | 0.07 | 9.73 | 0 | 0 | 2.44 | 0.51 | 4.28 |
| 3.75 | 2.79 | 1.80 | 0 | 4.60 | 2.67 | 2.88 | 3.20 | 5.26 | 0.11 | 12.12 | 0 | 0 | 1.58 | 0.56 | 4.61 |
| 3.85 | 0.80 | 2.36 | 0 | 5.23 | 2.18 | 2.84 | 3.02 | 3.95 | 0.20 | 11.61 | 0 | 0 | 1.24 | 0.56 | 3.96 |
| 3.95 | 0.13 | 2.06 | 0 | 4.29 | 1.67 | 1.84 | 1.77 | 2.89 | 0.25 | 7.14 | 0 | 0.02 | 0.68 | 0.64 | 2.86 |
| 4.05 | 0.10 | 1.64 | 0 | 3.62 | 0.91 | 0.87 | 0.80 | 1.84 | 0.37 | 3.43 | 0 | 0.06 | 0.48 | 0.65 | 1.92 |
| 4.15 | 0 | 1.36 | 0 | 2.38 | 0.55 | 0.38 | 0.29 | 1.18 | 0.46 | 1.30 | 0 | 0.17 | 0.53 | 0.66 | 1.19 |
| 4.25 | 0 | 1.14 | 0 | 2.00 | 0.29 | 0.24 | 0.03 | 0.92 | 0.60 | 0.36 | 0 | 0.49 | 0.68 | 0.72 | 0.74 |
| 4.35 | 0 | 0.94 | 0 | 1.46 | 0.19 | 0.30 | 0.02 | 0.76 | 0.88 | 0.10 | 0 | 0.97 | 0.56 | 0.89 | 0.44 |
| 4.45 | 0 | 0.81 | 0 | 0.95 | 0.11 | 0.46 | 0.01 | 0.73 | 1.22 | 0.01 | 0 | 1.60 | 0.48 | 0.90 | 0.27 |
| 4.55 | 0 | 1.04 | 0 | 0.66 | 0.07 | 0.55 | 0 | 0.68 | 1.43 | 0 | 0 | 2.00 | 0.22 | 0.93 | 0.17 |
| 4.65 | 0 | 1.77 | 0 | 0.94 | 0.06 | 0.50 | 0 | 0.66 | 1.47 | 0.01 | 0 | 2.05 | 0.14 | 0.92 | 0.12 |
| 4.75 | 0 | 2.39 | 0 | 1.32 | 0.07 | 0.38 | 0 | 0.46 | 1.29 | 0 | 0 | 1.63 | 0.07 | 0.93 | 0.12 |
| 4.85 | 0.05 | 2.12 | 0 | 2.36 | 0.10 | 0.30 | 0 | 0.29 | 0.99 | 0 | 0 | 1.15 | 0.11 | 0.95 | 0.17 |
| 4.95 | 0.17 | 1.39 | 0 | 3.25 | 0.12 | 0.19 | 0 | 0.39 | 0.85 | 0 | 0 | 0.86 | 0.34 | 0.93 | 0.34 |
| 5.05 | 0.64 | 1.20 | 0 | 4.02 | 0.20 | 0.07 | 0 | 0.48 | 0.82 | 0 | 0 | 0.75 | 0.63 | 0.98 | 0.59 |
| 5.15 | 1.52 | 1.08 | 0 | 4.12 | 0.25 | 0.08 | 0 | 0.54 | 0.78 | 0 | 0 | 0.79 | 1.12 | 1.00 | 0.83 |
| 5.25 | 1.95 | 1.33 | 0 | 3.73 | 0.36 | 0.06 | 0 | 0.72 | 0.81 | 0 | 0 | 0.79 | 1.75 | 1.05 | 0.95 |
| 5.35 | 3.04 | 1.40 | 0 | 2.81 | 0.52 | 0.08 | 0 | 0.85 | 0.83 | 0 | 0 | 0.77 | 2.34 | 1.07 | 0.91 |
| 5.45 | 3.72 | 1.15 | 0 | 2.41 | 0.71 | 0.19 | 0 | 0.86 | 0.76 | 0 | 0 | 0.76 | 2.95 | 1.08 | 0.74 |
| 5.55 | 4.36 | 1.00 | 0 | 2.07 | 0.93 | 0.31 | 0 | 0.95 | 0.87 | 0 | 0.02 | 0.81 | 3.23 | 1.10 | 0.61 |
| 5.65 | 4.32 | 0.76 | 0 | 1.69 | 1.04 | 0.45 | 0.01 | 0.96 | 1.07 | 0 | 0.02 | 1.24 | 3.04 | 1.08 | 0.48 |
| 5.75 | 4.34 | 0.60 | 0 | 1.52 | 1.16 | 0.51 | 0.02 | 0.95 | 1.52 | 0.01 | 0.04 | 1.81 | 2.42 | 1.07 | 0.40 |
| 5.85 | 4.18 | 0.49 | 0 | 1.17 | 1.15 | 0.45 | 0.06 | 1.05 | 1.86 | 0.06 | 0.04 | 2.55 | 1.90 | 1.08 | 0.36 |
| 5.95 | 2.81 | 0.40 | 0 | 0.90 | 1.21 | 0.40 | 0.08 | 0.89 | 1.97 | 0.15 | 0.07 | 2.75 | 1.54 | 1.09 | 0.41 |

At 700 K:

| r (Å) | O–O | O–Fe | O–Co | O–Zn | O–Br | Fe–Fe | Fe–Co | Fe–Zn | Fe–Br | Co–Co | Co–Zn | Co–Br | Zn–Zn | Zn–Br | Br–Br |
| --- | --- | --- | --- | --- | --- | --- | --- | --- | --- | --- | --- | --- | --- | --- | --- |
| 1.75 | 0 | 1.58 | 0 | 3.06 | 0 | 0 | 0 | 0 | 0 | 0 | 0 | 0 | 0 | 0 | 0 |
| 1.85 | 0 | 15.23 | 0 | 21.82 | 0 | 0 | 0 | 0 | 0 | 0 | 0 | 0 | 0 | 0 | 0 |
| 1.95 | 0 | 23.73 | 0 | 35.63 | 0 | 0 | 0 | 0 | 0 | 0 | 0 | 0 | 0 | 0 | 0 |
| 2.05 | 0 | 12.16 | 0 | 20.67 | 0 | 0 | 0 | 0 | 0 | 0 | 0 | 0 | 0 | 0 | 0 |
| 2.15 | 0 | 4.22 | 0 | 8.71 | 0 | 0 | 0 | 0 | 0 | 0 | 0 | 0 | 0 | 0.12 | 0 |
| 2.25 | 0 | 0.82 | 0 | 3.55 | 0 | 0 | 0 | 0 | 0.12 | 0 | 0 | 0.19 | 0 | 1.47 | 0 |
| 2.35 | 0 | 0.25 | 0 | 1.78 | 0 | 0 | 0 | 0 | 1.02 | 0 | 0 | 1.97 | 0 | 3.70 | 0 |
| 2.45 | 0 | 0.21 | 0 | 0.97 | 0 | 0.02 | 0 | 0 | 3.43 | 0 | 0 | 5.74 | 0.03 | 3.89 | 0 |
| 2.55 | 0.12 | 0.10 | 0 | 0.69 | 0 | 0.14 | 0 | 0.01 | 5.55 | 0 | 0 | 7.72 | 0.27 | 2.81 | 0 |
| 2.65 | 0.94 | 0.14 | 0 | 0.57 | 0 | 0.26 | 0 | 0.01 | 5.02 | 0 | 0 | 6.46 | 0.97 | 1.80 | 0 |
| 2.75 | 3.00 | 0.13 | 0 | 0.56 | 0 | 0.69 | 0 | 0.15 | 3.34 | 0 | 0 | 4.17 | 2.27 | 1.04 | 0 |
| 2.85 | 6.37 | 0.12 | 0 | 0.80 | 0.01 | 1.23 | 0 | 0.51 | 1.94 | 0 | 0 | 2.30 | 2.76 | 0.66 | 0 |
| 2.95 | 8.61 | 0.32 | 0 | 0.76 | 0.05 | 1.30 | 0 | 1.44 | 1.07 | 0 | 0 | 0.97 | 3.22 | 0.48 | 0 |
| 3.05 | 10.42 | 0.31 | 0 | 0.91 | 0.22 | 1.46 | 0.01 | 2.46 | 0.53 | 0.02 | 0 | 0.50 | 3.57 | 0.38 | 0.01 |
| 3.15 | 12.65 | 0.73 | 0 | 0.80 | 0.51 | 1.22 | 0.02 | 4.57 | 0.31 | 0.03 | 0 | 0.24 | 4.70 | 0.28 | 0.05 |
| 3.25 | 15.43 | 0.82 | 0 | 1.26 | 1.01 | 0.69 | 0.10 | 5.06 | 0.19 | 0.45 | 0 | 0.11 | 4.60 | 0.28 | 0.21 |
| 3.35 | 14.08 | 0.99 | 0 | 2.24 | 1.59 | 0.76 | 0.36 | 5.68 | 0.16 | 1.27 | 0 | 0.04 | 4.79 | 0.28 | 0.76 |
| 3.45 | 13.10 | 1.25 | 0 | 2.73 | 2.34 | 1.02 | 0.84 | 5.22 | 0.16 | 2.81 | 0 | 0.02 | 4.00 | 0.32 | 1.76 |
| 3.55 | 9.81 | 1.51 | 0 | 3.40 | 2.77 | 1.53 | 1.39 | 5.14 | 0.19 | 5.43 | 0 | 0.01 | 3.31 | 0.37 | 2.96 |
| 3.65 | 5.80 | 1.73 | 0 | 4.15 | 3.15 | 2.26 | 2.26 | 4.62 | 0.21 | 8.41 | 0 | 0.01 | 2.56 | 0.42 | 3.82 |
| 3.75 | 2.72 | 1.97 | 0 | 3.88 | 2.83 | 2.73 | 2.63 | 4.82 | 0.26 | 11.99 | 0 | 0 | 1.88 | 0.41 | 4.04 |
| 3.85 | 0.87 | 2.34 | 0 | 3.77 | 2.25 | 2.53 | 2.29 | 3.75 | 0.32 | 10.22 | 0 | 0.01 | 1.54 | 0.49 | 3.70 |
| 3.95 | 0.37 | 2.40 | 0 | 3.75 | 1.59 | 2.25 | 1.79 | 2.88 | 0.40 | 7.59 | 0 | 0.02 | 1.41 | 0.53 | 2.91 |
| 4.05 | 0.05 | 2.14 | 0 | 3.40 | 1.00 | 1.82 | 1.35 | 1.89 | 0.44 | 4.63 | 0 | 0.11 | 1.25 | 0.55 | 2.09 |
| 4.15 | 0.17 | 2.02 | 0 | 2.60 | 0.58 | 1.05 | 0.56 | 1.51 | 0.56 | 2.12 | 0 | 0.25 | 0.85 | 0.62 | 1.43 |
| 4.25 | 0.02 | 1.55 | 0 | 2.33 | 0.35 | 0.65 | 0.30 | 1.12 | 0.68 | 0.74 | 0 | 0.54 | 0.89 | 0.68 | 0.91 |
| 4.35 | 0.02 | 1.11 | 0 | 2.14 | 0.18 | 0.47 | 0.09 | 0.83 | 0.88 | 0.36 | 0 | 0.98 | 0.94 | 0.77 | 0.58 |
| 4.45 | 0.04 | 0.84 | 0 | 1.91 | 0.10 | 0.42 | 0.03 | 0.83 | 1.11 | 0.05 | 0 | 1.43 | 0.89 | 0.92 | 0.37 |
| 4.55 | 0 | 0.94 | 0 | 1.57 | 0.07 | 0.28 | 0 | 0.75 | 1.29 | 0.01 | 0 | 1.78 | 0.87 | 0.96 | 0.27 |
| 4.65 | 0.04 | 1.17 | 0 | 1.71 | 0.03 | 0.14 | 0 | 0.68 | 1.30 | 0 | 0 | 1.83 | 0.95 | 0.99 | 0.21 |
| 4.75 | 0.06 | 1.49 | 0 | 1.36 | 0.03 | 0.12 | 0 | 0.81 | 1.24 | 0 | 0 | 1.58 | 0.90 | 0.96 | 0.19 |
| 4.85 | 0.09 | 1.49 | 0 | 2.03 | 0.03 | 0.06 | 0 | 0.84 | 1.03 | 0 | 0 | 1.32 | 0.90 | 0.96 | 0.26 |
| 4.95 | 0.30 | 1.66 | 0 | 2.27 | 0.05 | 0.05 | 0 | 0.87 | 0.89 | 0 | 0 | 1.01 | 0.91 | 0.91 | 0.39 |
| 5.05 | 0.62 | 1.72 | 0 | 2.70 | 0.09 | 0.02 | 0 | 0.90 | 0.80 | 0 | 0 | 0.83 | 0.79 | 0.88 | 0.58 |
| 5.15 | 0.95 | 1.59 | 0 | 2.66 | 0.16 | 0.02 | 0 | 1.05 | 0.81 | 0 | 0 | 0.77 | 1.02 | 0.98 | 0.75 |
| 5.25 | 1.67 | 1.56 | 0 | 2.90 | 0.26 | 0.02 | 0 | 0.92 | 0.79 | 0 | 0.01 | 0.75 | 0.95 | 1.01 | 0.81 |
| 5.35 | 2.81 | 1.31 | 0 | 2.58 | 0.42 | 0.10 | 0.01 | 1.00 | 0.78 | 0 | 0.03 | 0.73 | 1.07 | 1.07 | 0.77 |
| 5.45 | 3.22 | 1.13 | 0 | 2.36 | 0.61 | 0.15 | 0 | 0.94 | 0.78 | 0 | 0.02 | 0.77 | 1.41 | 1.11 | 0.70 |
| 5.55 | 3.91 | 0.84 | 0 | 2.34 | 0.82 | 0.29 | 0.01 | 0.89 | 0.89 | 0 | 0.07 | 0.93 | 1.40 | 1.09 | 0.59 |
| 5.65 | 5.23 | 0.67 | 0 | 1.85 | 1.01 | 0.41 | 0.02 | 0.87 | 1.14 | 0.01 | 0.09 | 1.32 | 1.70 | 1.17 | 0.48 |
| 5.75 | 4.70 | 0.67 | 0 | 1.82 | 1.28 | 0.62 | 0.02 | 0.78 | 1.41 | 0.04 | 0.11 | 1.85 | 1.95 | 1.12 | 0.46 |
| 5.85 | 4.60 | 0.53 | 0 | 1.64 | 1.40 | 0.86 | 0.06 | 0.61 | 1.62 | 0.09 | 0.15 | 2.31 | 1.90 | 1.16 | 0.45 |
| 5.95 | 3.29 | 0.46 | 0 | 1.56 | 1.48 | 0.97 | 0.05 | 0.48 | 1.72 | 0.30 | 0.19 | 2.45 | 2.03 | 1.10 | 0.50 |

At 850 K:

| r (Å) | O–O | O–Fe | O–Co | O–Zn | O–Br | Fe–Fe | Fe–Co | Fe–Zn | Fe–Br | Co–Co | Co–Zn | Co–Br | Zn–Zn | Zn–Br | Br–Br |
| --- | --- | --- | --- | --- | --- | --- | --- | --- | --- | --- | --- | --- | --- | --- | --- |
| 1.65 | 0 | 0.13 | 0 | 0.04 | 0 | 0 | 0 | 0 | 0 | 0 | 0 | 0 | 0 | 0 | 0 |
| 1.75 | 0 | 2.71 | 0 | 3.62 | 0 | 0 | 0 | 0 | 0 | 0 | 0 | 0 | 0 | 0 | 0 |
| 1.85 | 0 | 16.66 | 0 | 23.88 | 0 | 0 | 0 | 0 | 0 | 0 | 0 | 0 | 0 | 0 | 0 |
| 1.95 | 0 | 21.01 | 0 | 32.71 | 0 | 0 | 0 | 0 | 0 | 0 | 0 | 0 | 0 | 0 | 0 |
| 2.05 | 0 | 12.43 | 0 | 19.51 | 0 | 0 | 0 | 0 | 0 | 0 | 0 | 0 | 0 | 0 | 0 |
| 2.15 | 0 | 4.39 | 0 | 7.19 | 0 | 0 | 0 | 0 | 0 | 0 | 0 | 0.02 | 0 | 0.19 | 0 |
| 2.25 | 0 | 1.88 | 0 | 3.48 | 0 | 0 | 0 | 0 | 0.22 | 0 | 0 | 0.38 | 0 | 1.61 | 0 |
| 2.35 | 0 | 0.69 | 0 | 1.69 | 0 | 0.03 | 0 | 0 | 1.37 | 0 | 0 | 2.38 | 0 | 3.56 | 0 |
| 2.45 | 0 | 0.53 | 0 | 0.95 | 0 | 0.08 | 0 | 0 | 3.63 | 0 | 0 | 5.77 | 0.02 | 3.97 | 0 |
| 2.55 | 0.19 | 0.21 | 0 | 0.74 | 0 | 0.26 | 0 | 0.05 | 4.92 | 0 | 0 | 7.11 | 0.28 | 2.89 | 0 |
| 2.65 | 1.13 | 0.16 | 0 | 0.61 | 0 | 0.47 | 0 | 0.16 | 4.60 | 0 | 0 | 5.99 | 0.77 | 1.76 | 0 |
| 2.75 | 2.82 | 0.25 | 0 | 0.62 | 0 | 0.64 | 0 | 0.38 | 3.28 | 0 | 0 | 3.89 | 1.58 | 1.11 | 0 |
| 2.85 | 5.28 | 0.41 | 0 | 0.57 | 0.01 | 1.25 | 0 | 0.89 | 1.93 | 0 | 0 | 2.29 | 2.38 | 0.70 | 0 |
| 2.95 | 8.16 | 0.29 | 0 | 0.82 | 0.04 | 0.92 | 0.01 | 1.77 | 1.16 | 0.02 | 0 | 1.22 | 2.90 | 0.46 | 0 |
| 3.05 | 10.24 | 0.37 | 0 | 0.91 | 0.21 | 1.32 | 0 | 2.84 | 0.63 | 0.02 | 0 | 0.72 | 4.16 | 0.37 | 0.02 |
| 3.15 | 13.84 | 0.69 | 0 | 1.28 | 0.43 | 1.02 | 0.05 | 3.84 | 0.39 | 0.14 | 0 | 0.42 | 4.17 | 0.29 | 0.09 |
| 3.25 | 14.73 | 0.75 | 0 | 1.80 | 1.08 | 0.99 | 0.13 | 5.01 | 0.27 | 0.59 | 0 | 0.22 | 4.67 | 0.29 | 0.31 |
| 3.35 | 14.88 | 1.06 | 0 | 2.49 | 1.64 | 0.81 | 0.39 | 5.14 | 0.24 | 1.64 | 0 | 0.11 | 4.61 | 0.32 | 0.86 |
| 3.45 | 11.41 | 0.85 | 0 | 2.82 | 2.37 | 1.22 | 0.67 | 5.08 | 0.21 | 3.00 | 0 | 0.07 | 3.74 | 0.31 | 1.82 |
| 3.55 | 9.56 | 1.08 | 0 | 3.45 | 3.04 | 1.50 | 1.42 | 4.52 | 0.24 | 5.03 | 0 | 0.04 | 3.86 | 0.35 | 2.78 |
| 3.65 | 6.19 | 1.57 | 0 | 3.80 | 2.87 | 2.12 | 1.91 | 4.50 | 0.24 | 8.02 | 0 | 0.02 | 2.58 | 0.36 | 3.46 |
| 3.75 | 3.66 | 1.46 | 0 | 4.29 | 2.72 | 2.65 | 2.36 | 3.95 | 0.27 | 9.45 | 0 | 0.03 | 2.18 | 0.43 | 3.78 |
| 3.85 | 1.59 | 1.78 | 0 | 3.80 | 2.27 | 2.59 | 2.38 | 3.42 | 0.33 | 9.61 | 0 | 0.02 | 1.76 | 0.52 | 3.48 |
| 3.95 | 0.78 | 1.90 | 0 | 3.88 | 1.53 | 2.23 | 1.97 | 3.00 | 0.41 | 7.87 | 0 | 0.06 | 1.17 | 0.54 | 2.84 |
| 4.05 | 0.15 | 1.98 | 0 | 3.79 | 1.09 | 1.65 | 1.36 | 2.22 | 0.42 | 5.05 | 0 | 0.16 | 1.19 | 0.57 | 2.23 |
| 4.15 | 0.17 | 1.72 | 0 | 3.06 | 0.61 | 1.03 | 0.73 | 1.68 | 0.56 | 2.98 | 0 | 0.29 | 1.19 | 0.56 | 1.53 |
| 4.25 | 0.09 | 1.62 | 0 | 2.75 | 0.40 | 0.78 | 0.34 | 1.30 | 0.71 | 1.50 | 0 | 0.61 | 1.00 | 0.69 | 1.04 |
| 4.35 | 0.07 | 1.28 | 0 | 2.41 | 0.19 | 0.54 | 0.20 | 1.01 | 0.92 | 0.75 | 0 | 0.94 | 1.23 | 0.76 | 0.75 |
| 4.45 | 0.02 | 1.20 | 0 | 2.09 | 0.16 | 0.38 | 0.09 | 0.84 | 1.10 | 0.35 | 0 | 1.32 | 0.99 | 0.82 | 0.47 |
| 4.55 | 0.04 | 1.19 | 0 | 1.76 | 0.10 | 0.28 | 0.02 | 0.85 | 1.26 | 0.14 | 0 | 1.63 | 0.97 | 0.92 | 0.38 |
| 4.65 | 0.06 | 1.10 | 0 | 1.66 | 0.06 | 0.26 | 0.02 | 0.85 | 1.28 | 0.07 | 0 | 1.77 | 1.21 | 0.97 | 0.27 |
| 4.75 | 0.04 | 1.39 | 0 | 1.79 | 0.05 | 0.23 | 0 | 0.91 | 1.24 | 0.03 | 0 | 1.63 | 1.16 | 0.90 | 0.27 |
| 4.85 | 0.05 | 1.66 | 0 | 1.66 | 0.05 | 0.19 | 0 | 0.85 | 1.13 | 0.01 | 0 | 1.32 | 0.97 | 0.92 | 0.32 |
| 4.95 | 0.41 | 1.77 | 0 | 1.89 | 0.06 | 0.19 | 0 | 0.80 | 0.96 | 0 | 0 | 1.07 | 1.05 | 0.95 | 0.44 |
| 5.05 | 0.59 | 1.74 | 0 | 2.20 | 0.09 | 0.15 | 0 | 0.96 | 0.80 | 0 | 0 | 0.76 | 0.90 | 0.96 | 0.58 |
| 5.15 | 0.87 | 1.43 | 0 | 2.35 | 0.14 | 0.10 | 0 | 0.90 | 0.72 | 0 | 0.01 | 0.61 | 1.19 | 1.00 | 0.67 |
| 5.25 | 1.40 | 1.39 | 0 | 2.29 | 0.24 | 0.14 | 0 | 0.90 | 0.65 | 0 | 0.01 | 0.53 | 1.05 | 0.98 | 0.73 |
| 5.35 | 2.51 | 1.29 | 0 | 2.23 | 0.39 | 0.21 | 0 | 0.87 | 0.67 | 0 | 0.02 | 0.54 | 1.16 | 1.04 | 0.71 |
| 5.45 | 3.54 | 1.19 | 0 | 2.23 | 0.55 | 0.17 | 0 | 0.89 | 0.69 | 0.03 | 0.02 | 0.64 | 1.40 | 1.09 | 0.64 |
| 5.55 | 3.93 | 0.93 | 0 | 2.21 | 0.71 | 0.23 | 0.01 | 0.82 | 0.87 | 0.02 | 0.05 | 0.94 | 1.27 | 1.08 | 0.55 |
| 5.65 | 4.40 | 0.94 | 0 | 1.96 | 0.98 | 0.41 | 0.02 | 0.77 | 1.09 | 0.02 | 0.08 | 1.32 | 1.55 | 1.09 | 0.51 |
| 5.75 | 4.43 | 0.74 | 0 | 2.03 | 1.31 | 0.47 | 0.03 | 0.72 | 1.34 | 0.05 | 0.10 | 1.80 | 1.64 | 1.14 | 0.47 |
| 5.85 | 4.44 | 0.65 | 0 | 1.78 | 1.47 | 0.72 | 0.06 | 0.74 | 1.60 | 0.16 | 0.15 | 2.25 | 2.05 | 1.12 | 0.50 |
| 5.95 | 3.62 | 0.60 | 0 | 1.77 | 1.44 | 0.84 | 0.07 | 0.63 | 1.74 | 0.41 | 0.19 | 2.57 | 2.16 | 1.14 | 0.56 |

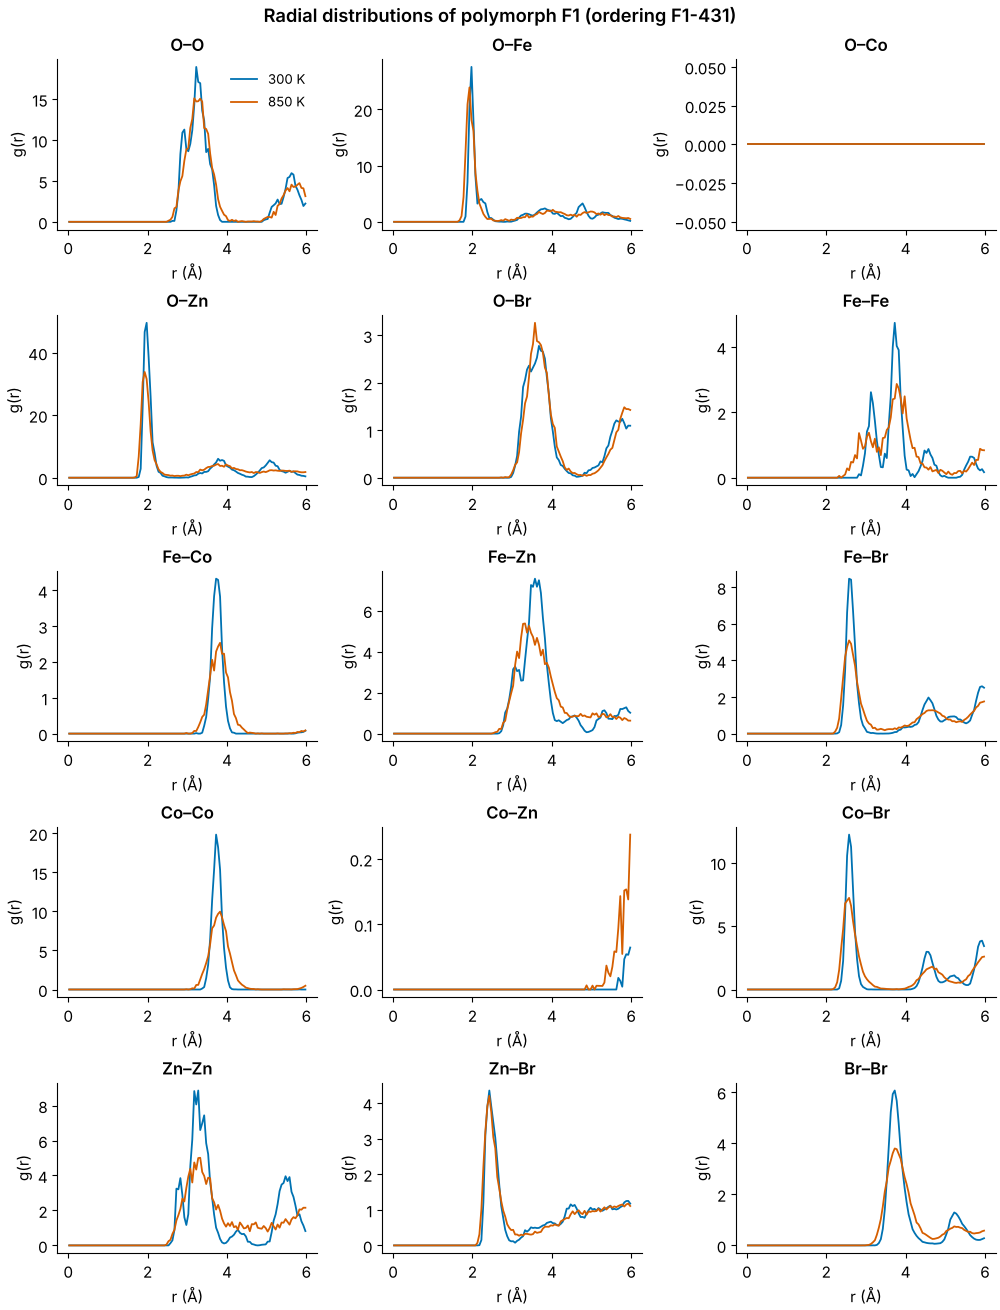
The radial distribution of each pair of elements in polymorph F1 (ordering F1-431), at 300 and 850 K.

The number of neighbours is the integral of 4πr²ρ g(r) out to the minimum after the first peak, on the finer steps. A peak under 0.8 doesn't count, and a pair is left out unless g(r), smoothed, then falls to under 1 and under 0.6 of the peak within the range gathered.

| T (K) | Pair | Peak (Å) | Height | Minimum (Å) | Of the second round the first | Of the first round the second |
| --- | --- | --- | --- | --- | --- | --- |
| 300 | O–O | 3.23 | 18.9 | 4.00 | 4.00 | 4.00 |
| 450 | O–O | 3.33 | 17.1 | 4.15 | 4.00 | 4.00 |
| 575 | O–O | 3.28 | 15.7 | 4.25 | 4.00 | 4.00 |
| 700 | O–O | 3.28 | 16.9 | 4.60 | 4.00 | 4.00 |
| 850 | O–O | 3.18 | 15.1 | 4.55 | 4.00 | 4.00 |
| 300 | O–Fe | 1.98 | 27.5 | 2.80 | 1.33 | 0.80 |
| 450 | O–Fe | 1.98 | 22.8 | 2.90 | 1.33 | 0.80 |
| 575 | O–Fe | 1.93 | 20.9 | 2.80 | 1.32 | 0.79 |
| 700 | O–Fe | 1.93 | 25.1 | 2.60 | 1.34 | 0.80 |
| 850 | O–Fe | 1.93 | 23.9 | 2.65 | 1.39 | 0.83 |
| 300 | O–Zn | 1.98 | 49.6 | 2.80 | 2.67 | 1.60 |
| 450 | O–Zn | 1.98 | 45.3 | 2.80 | 2.66 | 1.59 |
| 575 | O–Zn | 1.93 | 40.8 | 2.80 | 2.64 | 1.59 |
| 700 | O–Zn | 1.93 | 38.6 | 2.70 | 2.31 | 1.39 |
| 850 | O–Zn | 1.93 | 33.8 | 2.80 | 2.23 | 1.34 |
| 300 | O–Br | 3.68 | 2.8 | 4.70 | 8.00 | 1.00 |
| 450 | O–Br | 3.62 | 2.9 | 4.65 | 7.98 | 1.00 |
| 575 | O–Br | 3.68 | 2.8 | 4.65 | 7.98 | 1.00 |
| 700 | O–Br | 3.68 | 3.2 | 4.80 | 8.01 | 1.00 |
| 850 | O–Br | 3.58 | 3.3 | 4.90 | 8.03 | 1.00 |
| 300 | Fe–Fe | 3.12 | 2.6 | 3.45 | 0.41 | 0.41 |
| 450 | Fe–Fe | 3.23 | 2.0 | 3.45 | 0.42 | 0.42 |
| 575 | Fe–Fe | 3.08 | 2.0 | 3.40 | 0.41 | 0.41 |
| 700 | Fe–Fe | 3.08 | 1.5 | 3.35 | 0.39 | 0.39 |
| 300 | Fe–Co | 3.73 | 4.3 | 4.35 | 1.20 | 1.20 |
| 450 | Fe–Co | 3.78 | 3.7 | 4.50 | 1.20 | 1.20 |
| 575 | Fe–Co | 3.83 | 3.2 | 4.60 | 1.20 | 1.20 |
| 700 | Fe–Co | 3.73 | 2.7 | 4.85 | 1.20 | 1.20 |
| 850 | Fe–Co | 3.83 | 2.5 | 5.05 | 1.20 | 1.20 |
| 300 | Fe–Zn | 3.58 | 7.6 | 4.95 | 4.40 | 4.40 |
| 450 | Fe–Zn | 3.58 | 7.1 | 4.95 | 4.41 | 4.41 |
| 575 | Fe–Zn | 3.58 | 6.6 | 4.90 | 4.38 | 4.38 |
| 300 | Fe–Br | 2.58 | 8.5 | 3.40 | 4.80 | 1.00 |
| 450 | Fe–Br | 2.62 | 7.0 | 3.40 | 4.80 | 1.00 |
| 575 | Fe–Br | 2.58 | 6.5 | 3.45 | 4.80 | 1.00 |
| 700 | Fe–Br | 2.53 | 5.6 | 3.45 | 4.61 | 0.96 |
| 850 | Fe–Br | 2.58 | 5.1 | 3.50 | 4.60 | 0.96 |
| 300 | Co–Co | 3.73 | 19.8 | 4.40 | 4.80 | 4.80 |
| 450 | Co–Co | 3.73 | 14.4 | 4.45 | 4.80 | 4.80 |
| 575 | Co–Co | 3.83 | 12.6 | 4.80 | 4.80 | 4.80 |
| 700 | Co–Co | 3.73 | 12.3 | 4.70 | 4.80 | 4.80 |
| 850 | Co–Co | 3.83 | 10.0 | 5.00 | 4.80 | 4.80 |
| 300 | Co–Br | 2.58 | 12.2 | 3.35 | 6.00 | 1.25 |
| 450 | Co–Br | 2.58 | 9.7 | 3.60 | 6.00 | 1.25 |
| 575 | Co–Br | 2.58 | 8.7 | 3.70 | 6.00 | 1.25 |
| 700 | Co–Br | 2.58 | 7.7 | 3.75 | 6.00 | 1.25 |
| 850 | Co–Br | 2.58 | 7.2 | 3.75 | 6.00 | 1.25 |
| 300 | Zn–Zn | 3.28 | 8.9 | 4.80 | 3.60 | 3.60 |
| 450 | Zn–Zn | 3.33 | 8.1 | 4.80 | 3.60 | 3.60 |
| 575 | Zn–Zn | 3.23 | 7.4 | 4.80 | 3.59 | 3.59 |
| 700 | Zn–Zn | 3.33 | 5.3 | 5.05 | 3.88 | 3.88 |
| 850 | Zn–Zn | 3.33 | 5.0 | 5.00 | 3.93 | 3.93 |
| 300 | Zn–Br | 2.43 | 4.4 | 3.10 | 2.82 | 0.59 |
| 450 | Zn–Br | 2.38 | 4.2 | 3.15 | 2.85 | 0.59 |
| 575 | Zn–Br | 2.43 | 4.2 | 3.20 | 2.89 | 0.60 |
| 700 | Zn–Br | 2.43 | 4.1 | 3.25 | 3.08 | 0.64 |
| 850 | Zn–Br | 2.43 | 4.2 | 3.20 | 3.05 | 0.63 |
| 300 | Br–Br | 3.73 | 6.1 | 4.75 | 11.02 | 11.02 |
| 450 | Br–Br | 3.73 | 5.2 | 4.70 | 10.98 | 10.98 |
| 575 | Br–Br | 3.73 | 4.7 | 4.75 | 11.00 | 11.00 |
| 700 | Br–Br | 3.73 | 4.1 | 4.75 | 10.97 | 10.97 |
| 850 | Br–Br | 3.73 | 3.8 | 4.75 | 10.92 | 10.92 |

#### Vibrational spectra

Each element's spectrum is the power of the Fourier transform of its velocities, in overlapping windows of 4 ps, with the frequencies corrected for the time step. For comparison the 1134 harmonic modes of the same box were found at 0 K by finite displacements, up to 17.6 THz, and none is imaginary beyond 0.3i THz. The difference between the two is from expansion and anharmonic motion.

The spectrum of O in 1/THz, smoothed by a Gaussian of σ = 0.15 THz, up to 20.1 THz and without the empty rows:

| THz | Harmonic | 300 K | 450 K | 575 K | 700 K | 850 K |
| --- | --- | --- | --- | --- | --- | --- |
| 0.12 | 0.002 | 0.002 | 0.001 | 0.002 | 0.003 | 0.004 |
| 0.38 | 0.002 | 0.003 | 0.002 | 0.003 | 0.004 | 0.005 |
| 0.62 | 0.002 | 0.007 | 0.005 | 0.005 | 0.008 | 0.010 |
| 0.88 | 0.008 | 0.011 | 0.009 | 0.009 | 0.013 | 0.016 |
| 1.12 | 0.011 | 0.012 | 0.010 | 0.011 | 0.016 | 0.017 |
| 1.38 | 0.008 | 0.010 | 0.011 | 0.012 | 0.018 | 0.017 |
| 1.62 | 0.011 | 0.012 | 0.015 | 0.014 | 0.020 | 0.020 |
| 1.88 | 0.015 | 0.016 | 0.018 | 0.018 | 0.020 | 0.022 |
| 2.12 | 0.020 | 0.021 | 0.022 | 0.020 | 0.021 | 0.024 |
| 2.38 | 0.024 | 0.022 | 0.022 | 0.020 | 0.022 | 0.024 |
| 2.62 | 0.019 | 0.020 | 0.020 | 0.019 | 0.021 | 0.023 |
| 2.88 | 0.016 | 0.020 | 0.020 | 0.018 | 0.021 | 0.022 |
| 3.12 | 0.017 | 0.020 | 0.021 | 0.018 | 0.022 | 0.023 |
| 3.38 | 0.018 | 0.020 | 0.019 | 0.017 | 0.023 | 0.024 |
| 3.62 | 0.017 | 0.018 | 0.017 | 0.016 | 0.022 | 0.025 |
| 3.88 | 0.014 | 0.016 | 0.016 | 0.017 | 0.022 | 0.024 |
| 4.12 | 0.015 | 0.014 | 0.014 | 0.016 | 0.022 | 0.024 |
| 4.38 | 0.011 | 0.012 | 0.015 | 0.015 | 0.024 | 0.027 |
| 4.62 | 0.009 | 0.012 | 0.015 | 0.017 | 0.027 | 0.030 |
| 4.88 | 0.012 | 0.014 | 0.015 | 0.020 | 0.032 | 0.036 |
| 5.12 | 0.011 | 0.015 | 0.017 | 0.020 | 0.034 | 0.044 |
| 5.38 | 0.008 | 0.015 | 0.019 | 0.020 | 0.036 | 0.049 |
| 5.62 | 0.010 | 0.016 | 0.022 | 0.023 | 0.040 | 0.053 |
| 5.88 | 0.014 | 0.018 | 0.024 | 0.025 | 0.043 | 0.054 |
| 6.12 | 0.014 | 0.019 | 0.024 | 0.025 | 0.046 | 0.054 |
| 6.38 | 0.011 | 0.020 | 0.024 | 0.024 | 0.046 | 0.054 |
| 6.62 | 0.011 | 0.022 | 0.026 | 0.026 | 0.040 | 0.052 |
| 6.88 | 0.012 | 0.025 | 0.029 | 0.030 | 0.036 | 0.047 |
| 7.12 | 0.025 | 0.029 | 0.031 | 0.031 | 0.035 | 0.044 |
| 7.38 | 0.028 | 0.029 | 0.031 | 0.030 | 0.036 | 0.044 |
| 7.62 | 0.031 | 0.029 | 0.032 | 0.031 | 0.034 | 0.042 |
| 7.88 | 0.030 | 0.029 | 0.031 | 0.033 | 0.032 | 0.041 |
| 8.12 | 0.036 | 0.024 | 0.027 | 0.033 | 0.031 | 0.041 |
| 8.38 | 0.018 | 0.018 | 0.026 | 0.036 | 0.034 | 0.043 |
| 8.62 | 0.001 | 0.020 | 0.033 | 0.044 | 0.038 | 0.043 |
| 8.88 | 0.000 | 0.034 | 0.045 | 0.053 | 0.041 | 0.042 |
| 9.12 | 0.013 | 0.051 | 0.056 | 0.063 | 0.042 | 0.043 |
| 9.38 | 0.051 | 0.068 | 0.066 | 0.070 | 0.044 | 0.043 |
| 9.62 | 0.057 | 0.080 | 0.076 | 0.074 | 0.045 | 0.043 |
| 9.88 | 0.122 | 0.086 | 0.084 | 0.073 | 0.044 | 0.045 |
| 10.12 | 0.060 | 0.091 | 0.085 | 0.071 | 0.043 | 0.044 |
| 10.38 | 0.155 | 0.081 | 0.070 | 0.060 | 0.041 | 0.042 |
| 10.62 | 0.170 | 0.056 | 0.051 | 0.047 | 0.041 | 0.043 |
| 10.88 | 0.051 | 0.038 | 0.038 | 0.044 | 0.044 | 0.047 |
| 11.12 | 0.003 | 0.031 | 0.034 | 0.044 | 0.048 | 0.050 |
| 11.38 | 0.000 | 0.030 | 0.037 | 0.047 | 0.054 | 0.053 |
| 11.62 | 0.000 | 0.036 | 0.044 | 0.053 | 0.058 | 0.056 |
| 11.88 | 0.002 | 0.051 | 0.055 | 0.063 | 0.060 | 0.056 |
| 12.12 | 0.043 | 0.066 | 0.065 | 0.072 | 0.061 | 0.053 |
| 12.38 | 0.128 | 0.079 | 0.070 | 0.079 | 0.061 | 0.055 |
| 12.62 | 0.133 | 0.078 | 0.070 | 0.088 | 0.060 | 0.059 |
| 12.88 | 0.077 | 0.069 | 0.077 | 0.097 | 0.064 | 0.060 |
| 13.12 | 0.016 | 0.078 | 0.107 | 0.113 | 0.070 | 0.060 |
| 13.38 | 0.073 | 0.116 | 0.131 | 0.125 | 0.072 | 0.059 |
| 13.62 | 0.069 | 0.156 | 0.127 | 0.114 | 0.072 | 0.057 |
| 13.88 | 0.180 | 0.142 | 0.115 | 0.098 | 0.071 | 0.057 |
| 14.12 | 0.214 | 0.106 | 0.102 | 0.090 | 0.072 | 0.062 |
| 14.38 | 0.128 | 0.088 | 0.090 | 0.088 | 0.075 | 0.065 |
| 14.62 | 0.103 | 0.083 | 0.094 | 0.094 | 0.079 | 0.066 |
| 14.88 | 0.043 | 0.103 | 0.115 | 0.102 | 0.076 | 0.066 |
| 15.12 | 0.122 | 0.150 | 0.130 | 0.110 | 0.078 | 0.069 |
| 15.38 | 0.223 | 0.176 | 0.139 | 0.112 | 0.084 | 0.070 |
| 15.62 | 0.247 | 0.147 | 0.126 | 0.105 | 0.087 | 0.073 |
| 15.88 | 0.162 | 0.091 | 0.097 | 0.105 | 0.084 | 0.074 |
| 16.12 | 0.019 | 0.059 | 0.087 | 0.108 | 0.085 | 0.075 |
| 16.38 | 0.000 | 0.071 | 0.107 | 0.113 | 0.087 | 0.079 |
| 16.62 | 0.002 | 0.136 | 0.140 | 0.126 | 0.089 | 0.086 |
| 16.88 | 0.074 | 0.208 | 0.148 | 0.126 | 0.099 | 0.095 |
| 17.12 | 0.377 | 0.176 | 0.126 | 0.101 | 0.111 | 0.101 |
| 17.38 | 0.300 | 0.095 | 0.084 | 0.071 | 0.115 | 0.105 |
| 17.62 | 0.059 | 0.046 | 0.049 | 0.048 | 0.114 | 0.096 |
| 17.88 | 0.008 | 0.024 | 0.029 | 0.034 | 0.103 | 0.086 |
| 18.12 | 0.000 | 0.014 | 0.019 | 0.025 | 0.085 | 0.081 |
| 18.38 | 0.000 | 0.010 | 0.015 | 0.019 | 0.067 | 0.072 |
| 18.62 | 0.000 | 0.008 | 0.011 | 0.016 | 0.056 | 0.058 |
| 18.88 | 0.000 | 0.007 | 0.009 | 0.013 | 0.044 | 0.048 |
| 19.12 | 0.000 | 0.005 | 0.008 | 0.011 | 0.031 | 0.040 |
| 19.38 | 0.000 | 0.005 | 0.007 | 0.009 | 0.024 | 0.029 |
| 19.62 | 0.000 | 0.004 | 0.006 | 0.008 | 0.020 | 0.023 |
| 19.88 | 0.000 | 0.004 | 0.006 | 0.007 | 0.015 | 0.020 |
| 20.12 | 0.000 | 0.004 | 0.005 | 0.007 | 0.012 | 0.017 |

The spectrum of Fe in 1/THz, smoothed by a Gaussian of σ = 0.15 THz, up to 20.1 THz and without the empty rows:

| THz | Harmonic | 300 K | 450 K | 575 K | 700 K | 850 K |
| --- | --- | --- | --- | --- | --- | --- |
| 0.12 | 0.007 | 0.005 | 0.005 | 0.007 | 0.011 | 0.014 |
| 0.38 | 0.010 | 0.011 | 0.013 | 0.013 | 0.019 | 0.024 |
| 0.62 | 0.012 | 0.022 | 0.024 | 0.024 | 0.037 | 0.047 |
| 0.88 | 0.036 | 0.039 | 0.038 | 0.044 | 0.066 | 0.077 |
| 1.12 | 0.050 | 0.055 | 0.054 | 0.066 | 0.092 | 0.102 |
| 1.38 | 0.055 | 0.072 | 0.076 | 0.087 | 0.114 | 0.123 |
| 1.62 | 0.086 | 0.097 | 0.109 | 0.112 | 0.142 | 0.147 |
| 1.88 | 0.129 | 0.130 | 0.140 | 0.141 | 0.169 | 0.162 |
| 2.12 | 0.144 | 0.147 | 0.154 | 0.159 | 0.171 | 0.160 |
| 2.38 | 0.119 | 0.154 | 0.158 | 0.160 | 0.163 | 0.156 |
| 2.62 | 0.159 | 0.161 | 0.155 | 0.153 | 0.150 | 0.148 |
| 2.88 | 0.147 | 0.145 | 0.140 | 0.142 | 0.131 | 0.133 |
| 3.12 | 0.109 | 0.121 | 0.124 | 0.130 | 0.121 | 0.132 |
| 3.38 | 0.094 | 0.112 | 0.114 | 0.121 | 0.114 | 0.134 |
| 3.62 | 0.086 | 0.105 | 0.103 | 0.111 | 0.109 | 0.128 |
| 3.88 | 0.059 | 0.105 | 0.108 | 0.118 | 0.115 | 0.128 |
| 4.12 | 0.089 | 0.120 | 0.131 | 0.140 | 0.133 | 0.134 |
| 4.38 | 0.123 | 0.150 | 0.173 | 0.170 | 0.158 | 0.143 |
| 4.62 | 0.130 | 0.197 | 0.217 | 0.201 | 0.173 | 0.150 |
| 4.88 | 0.242 | 0.238 | 0.222 | 0.206 | 0.173 | 0.156 |
| 5.12 | 0.350 | 0.232 | 0.197 | 0.187 | 0.174 | 0.164 |
| 5.38 | 0.226 | 0.202 | 0.180 | 0.178 | 0.177 | 0.165 |
| 5.62 | 0.130 | 0.207 | 0.195 | 0.182 | 0.173 | 0.156 |
| 5.88 | 0.248 | 0.218 | 0.206 | 0.174 | 0.156 | 0.141 |
| 6.12 | 0.280 | 0.192 | 0.174 | 0.150 | 0.134 | 0.131 |
| 6.38 | 0.324 | 0.146 | 0.129 | 0.121 | 0.116 | 0.119 |
| 6.62 | 0.158 | 0.103 | 0.100 | 0.099 | 0.100 | 0.102 |
| 6.88 | 0.063 | 0.075 | 0.079 | 0.085 | 0.083 | 0.084 |
| 7.12 | 0.042 | 0.062 | 0.069 | 0.075 | 0.070 | 0.070 |
| 7.38 | 0.035 | 0.058 | 0.065 | 0.067 | 0.058 | 0.059 |
| 7.62 | 0.046 | 0.057 | 0.059 | 0.059 | 0.047 | 0.048 |
| 7.88 | 0.045 | 0.050 | 0.049 | 0.048 | 0.039 | 0.041 |
| 8.12 | 0.044 | 0.035 | 0.037 | 0.036 | 0.033 | 0.035 |
| 8.38 | 0.021 | 0.021 | 0.026 | 0.027 | 0.029 | 0.029 |
| 8.62 | 0.002 | 0.014 | 0.019 | 0.022 | 0.026 | 0.025 |
| 8.88 | 0.000 | 0.012 | 0.016 | 0.018 | 0.021 | 0.020 |
| 9.12 | 0.002 | 0.011 | 0.013 | 0.015 | 0.017 | 0.016 |
| 9.38 | 0.006 | 0.010 | 0.010 | 0.012 | 0.014 | 0.014 |
| 9.62 | 0.005 | 0.008 | 0.009 | 0.010 | 0.011 | 0.012 |
| 9.88 | 0.007 | 0.006 | 0.008 | 0.008 | 0.009 | 0.011 |
| 10.12 | 0.003 | 0.005 | 0.007 | 0.007 | 0.007 | 0.009 |
| 10.38 | 0.004 | 0.004 | 0.005 | 0.006 | 0.006 | 0.008 |
| 10.62 | 0.003 | 0.003 | 0.004 | 0.005 | 0.005 | 0.007 |
| 10.88 | 0.001 | 0.002 | 0.003 | 0.004 | 0.005 | 0.006 |
| 11.12 | 0.000 | 0.002 | 0.003 | 0.003 | 0.004 | 0.005 |
| 11.38 | 0.000 | 0.001 | 0.002 | 0.003 | 0.004 | 0.005 |
| 11.62 | 0.000 | 0.001 | 0.002 | 0.003 | 0.004 | 0.005 |
| 11.88 | 0.000 | 0.001 | 0.002 | 0.003 | 0.004 | 0.004 |
| 12.12 | 0.000 | 0.001 | 0.002 | 0.003 | 0.004 | 0.004 |
| 12.38 | 0.001 | 0.002 | 0.002 | 0.003 | 0.004 | 0.004 |
| 12.62 | 0.001 | 0.002 | 0.002 | 0.003 | 0.004 | 0.004 |
| 12.88 | 0.001 | 0.002 | 0.003 | 0.004 | 0.004 | 0.004 |
| 13.12 | 0.001 | 0.003 | 0.004 | 0.004 | 0.005 | 0.004 |
| 13.38 | 0.006 | 0.004 | 0.004 | 0.004 | 0.004 | 0.003 |
| 13.62 | 0.004 | 0.004 | 0.004 | 0.004 | 0.004 | 0.003 |
| 13.88 | 0.004 | 0.003 | 0.003 | 0.003 | 0.004 | 0.003 |
| 14.12 | 0.005 | 0.003 | 0.003 | 0.003 | 0.003 | 0.003 |
| 14.38 | 0.003 | 0.003 | 0.003 | 0.003 | 0.003 | 0.003 |
| 14.62 | 0.003 | 0.003 | 0.003 | 0.003 | 0.003 | 0.003 |
| 14.88 | 0.001 | 0.004 | 0.004 | 0.004 | 0.003 | 0.003 |
| 15.12 | 0.006 | 0.006 | 0.004 | 0.004 | 0.003 | 0.003 |
| 15.38 | 0.011 | 0.006 | 0.004 | 0.004 | 0.003 | 0.002 |
| 15.62 | 0.007 | 0.004 | 0.004 | 0.004 | 0.003 | 0.002 |
| 15.88 | 0.003 | 0.002 | 0.003 | 0.003 | 0.003 | 0.002 |
| 16.12 | 0.000 | 0.001 | 0.002 | 0.003 | 0.003 | 0.002 |
| 16.38 | 0.000 | 0.001 | 0.002 | 0.003 | 0.003 | 0.002 |
| 16.62 | 0.000 | 0.002 | 0.002 | 0.003 | 0.003 | 0.003 |
| 16.88 | 0.001 | 0.002 | 0.002 | 0.002 | 0.003 | 0.003 |
| 17.12 | 0.005 | 0.002 | 0.002 | 0.002 | 0.003 | 0.003 |
| 17.38 | 0.004 | 0.001 | 0.001 | 0.001 | 0.004 | 0.003 |
| 17.62 | 0.001 | 0.001 | 0.001 | 0.001 | 0.004 | 0.003 |
| 17.88 | 0.000 | 0.001 | 0.001 | 0.001 | 0.003 | 0.003 |
| 18.12 | 0.000 | 0.000 | 0.000 | 0.001 | 0.003 | 0.003 |
| 18.38 | 0.000 | 0.000 | 0.000 | 0.001 | 0.003 | 0.003 |
| 18.62 | 0.000 | 0.000 | 0.000 | 0.000 | 0.002 | 0.003 |
| 18.88 | 0.000 | 0.000 | 0.000 | 0.000 | 0.002 | 0.002 |
| 19.12 | 0.000 | 0.000 | 0.000 | 0.000 | 0.002 | 0.002 |
| 19.38 | 0.000 | 0.000 | 0.000 | 0.000 | 0.001 | 0.001 |
| 19.62 | 0.000 | 0.000 | 0.000 | 0.000 | 0.001 | 0.001 |
| 19.88 | 0.000 | 0.000 | 0.000 | 0.000 | 0.001 | 0.001 |
| 20.12 | 0.000 | 0.000 | 0.000 | 0.000 | 0.001 | 0.001 |

The spectrum of Co in 1/THz, smoothed by a Gaussian of σ = 0.15 THz, up to 20.1 THz and without the empty rows:

| THz | Harmonic | 300 K | 450 K | 575 K | 700 K | 850 K |
| --- | --- | --- | --- | --- | --- | --- |
| 0.12 | 0.007 | 0.005 | 0.004 | 0.008 | 0.006 | 0.009 |
| 0.38 | 0.012 | 0.013 | 0.012 | 0.014 | 0.013 | 0.015 |
| 0.62 | 0.014 | 0.025 | 0.023 | 0.023 | 0.029 | 0.032 |
| 0.88 | 0.037 | 0.042 | 0.038 | 0.042 | 0.058 | 0.063 |
| 1.12 | 0.053 | 0.061 | 0.054 | 0.063 | 0.084 | 0.096 |
| 1.38 | 0.068 | 0.079 | 0.085 | 0.092 | 0.106 | 0.132 |
| 1.62 | 0.088 | 0.120 | 0.140 | 0.138 | 0.149 | 0.169 |
| 1.88 | 0.164 | 0.172 | 0.190 | 0.175 | 0.180 | 0.184 |
| 2.12 | 0.180 | 0.174 | 0.182 | 0.171 | 0.168 | 0.179 |
| 2.38 | 0.133 | 0.128 | 0.144 | 0.158 | 0.162 | 0.178 |
| 2.62 | 0.093 | 0.120 | 0.159 | 0.180 | 0.170 | 0.175 |
| 2.88 | 0.164 | 0.144 | 0.167 | 0.175 | 0.152 | 0.161 |
| 3.12 | 0.133 | 0.129 | 0.130 | 0.141 | 0.134 | 0.150 |
| 3.38 | 0.073 | 0.131 | 0.117 | 0.126 | 0.131 | 0.148 |
| 3.62 | 0.140 | 0.115 | 0.101 | 0.107 | 0.123 | 0.142 |
| 3.88 | 0.048 | 0.064 | 0.083 | 0.110 | 0.134 | 0.143 |
| 4.12 | 0.020 | 0.070 | 0.128 | 0.169 | 0.173 | 0.158 |
| 4.38 | 0.021 | 0.180 | 0.243 | 0.239 | 0.204 | 0.168 |
| 4.62 | 0.143 | 0.330 | 0.299 | 0.239 | 0.203 | 0.167 |
| 4.88 | 0.529 | 0.323 | 0.247 | 0.199 | 0.188 | 0.164 |
| 5.12 | 0.430 | 0.220 | 0.197 | 0.181 | 0.176 | 0.162 |
| 5.38 | 0.202 | 0.195 | 0.192 | 0.185 | 0.174 | 0.164 |
| 5.62 | 0.180 | 0.214 | 0.200 | 0.193 | 0.180 | 0.163 |
| 5.88 | 0.227 | 0.236 | 0.187 | 0.180 | 0.170 | 0.152 |
| 6.12 | 0.316 | 0.222 | 0.153 | 0.151 | 0.143 | 0.133 |
| 6.38 | 0.344 | 0.156 | 0.118 | 0.118 | 0.115 | 0.111 |
| 6.62 | 0.148 | 0.089 | 0.085 | 0.085 | 0.092 | 0.090 |
| 6.88 | 0.023 | 0.050 | 0.059 | 0.063 | 0.072 | 0.072 |
| 7.12 | 0.004 | 0.031 | 0.048 | 0.053 | 0.058 | 0.057 |
| 7.38 | 0.001 | 0.028 | 0.045 | 0.045 | 0.047 | 0.044 |
| 7.62 | 0.000 | 0.029 | 0.038 | 0.036 | 0.037 | 0.035 |
| 7.88 | 0.000 | 0.025 | 0.028 | 0.026 | 0.028 | 0.027 |
| 8.12 | 0.000 | 0.017 | 0.019 | 0.019 | 0.021 | 0.022 |
| 8.38 | 0.000 | 0.012 | 0.013 | 0.014 | 0.017 | 0.018 |
| 8.62 | 0.000 | 0.008 | 0.010 | 0.012 | 0.015 | 0.015 |
| 8.88 | 0.000 | 0.007 | 0.009 | 0.010 | 0.013 | 0.013 |
| 9.12 | 0.000 | 0.006 | 0.008 | 0.009 | 0.011 | 0.011 |
| 9.38 | 0.000 | 0.005 | 0.007 | 0.007 | 0.009 | 0.009 |
| 9.62 | 0.000 | 0.004 | 0.006 | 0.006 | 0.008 | 0.008 |
| 9.88 | 0.000 | 0.003 | 0.005 | 0.005 | 0.006 | 0.007 |
| 10.12 | 0.000 | 0.002 | 0.004 | 0.005 | 0.005 | 0.006 |
| 10.38 | 0.000 | 0.002 | 0.003 | 0.004 | 0.004 | 0.005 |
| 10.62 | 0.000 | 0.002 | 0.003 | 0.003 | 0.004 | 0.004 |
| 10.88 | 0.000 | 0.001 | 0.002 | 0.002 | 0.003 | 0.004 |
| 11.12 | 0.000 | 0.001 | 0.002 | 0.002 | 0.002 | 0.003 |
| 11.38 | 0.000 | 0.001 | 0.001 | 0.002 | 0.002 | 0.003 |
| 11.62 | 0.000 | 0.001 | 0.001 | 0.001 | 0.002 | 0.002 |
| 11.88 | 0.000 | 0.000 | 0.001 | 0.001 | 0.001 | 0.002 |
| 12.12 | 0.000 | 0.000 | 0.001 | 0.001 | 0.001 | 0.002 |
| 12.38 | 0.000 | 0.000 | 0.001 | 0.001 | 0.001 | 0.001 |
| 12.62 | 0.000 | 0.000 | 0.000 | 0.001 | 0.001 | 0.001 |
| 12.88 | 0.000 | 0.000 | 0.000 | 0.001 | 0.001 | 0.001 |
| 13.12 | 0.000 | 0.000 | 0.000 | 0.000 | 0.001 | 0.001 |
| 13.38 | 0.000 | 0.000 | 0.000 | 0.000 | 0.001 | 0.001 |
| 13.62 | 0.000 | 0.000 | 0.000 | 0.000 | 0.000 | 0.001 |
| 13.88 | 0.000 | 0.000 | 0.000 | 0.000 | 0.000 | 0.001 |

The spectrum of Zn in 1/THz, smoothed by a Gaussian of σ = 0.15 THz, up to 20.1 THz and without the empty rows:

| THz | Harmonic | 300 K | 450 K | 575 K | 700 K | 850 K |
| --- | --- | --- | --- | --- | --- | --- |
| 0.12 | 0.008 | 0.006 | 0.005 | 0.009 | 0.023 | 0.031 |
| 0.38 | 0.011 | 0.014 | 0.013 | 0.016 | 0.044 | 0.055 |
| 0.62 | 0.012 | 0.030 | 0.029 | 0.033 | 0.081 | 0.097 |
| 0.88 | 0.042 | 0.058 | 0.055 | 0.070 | 0.126 | 0.139 |
| 1.12 | 0.065 | 0.083 | 0.086 | 0.109 | 0.158 | 0.163 |
| 1.38 | 0.089 | 0.110 | 0.131 | 0.141 | 0.178 | 0.176 |
| 1.62 | 0.128 | 0.150 | 0.182 | 0.177 | 0.194 | 0.189 |
| 1.88 | 0.178 | 0.197 | 0.209 | 0.205 | 0.198 | 0.201 |
| 2.12 | 0.217 | 0.229 | 0.217 | 0.213 | 0.195 | 0.193 |
| 2.38 | 0.201 | 0.228 | 0.212 | 0.201 | 0.183 | 0.169 |
| 2.62 | 0.206 | 0.203 | 0.188 | 0.179 | 0.164 | 0.151 |
| 2.88 | 0.166 | 0.179 | 0.174 | 0.172 | 0.152 | 0.141 |
| 3.12 | 0.177 | 0.167 | 0.172 | 0.163 | 0.151 | 0.137 |
| 3.38 | 0.187 | 0.153 | 0.155 | 0.140 | 0.137 | 0.129 |
| 3.62 | 0.131 | 0.141 | 0.136 | 0.125 | 0.114 | 0.115 |
| 3.88 | 0.119 | 0.135 | 0.123 | 0.120 | 0.097 | 0.099 |
| 4.12 | 0.166 | 0.117 | 0.104 | 0.106 | 0.087 | 0.086 |
| 4.38 | 0.174 | 0.092 | 0.090 | 0.088 | 0.082 | 0.083 |
| 4.62 | 0.105 | 0.075 | 0.083 | 0.078 | 0.078 | 0.084 |
| 4.88 | 0.075 | 0.066 | 0.074 | 0.076 | 0.077 | 0.085 |
| 5.12 | 0.042 | 0.068 | 0.074 | 0.086 | 0.080 | 0.088 |
| 5.38 | 0.036 | 0.082 | 0.086 | 0.101 | 0.086 | 0.090 |
| 5.62 | 0.086 | 0.104 | 0.106 | 0.108 | 0.087 | 0.093 |
| 5.88 | 0.134 | 0.111 | 0.113 | 0.104 | 0.086 | 0.096 |
| 6.12 | 0.109 | 0.100 | 0.101 | 0.097 | 0.089 | 0.097 |
| 6.38 | 0.091 | 0.102 | 0.097 | 0.100 | 0.093 | 0.099 |
| 6.62 | 0.101 | 0.113 | 0.110 | 0.113 | 0.091 | 0.097 |
| 6.88 | 0.099 | 0.132 | 0.126 | 0.125 | 0.089 | 0.092 |
| 7.12 | 0.147 | 0.136 | 0.127 | 0.120 | 0.094 | 0.091 |
| 7.38 | 0.133 | 0.109 | 0.106 | 0.099 | 0.096 | 0.088 |
| 7.62 | 0.085 | 0.086 | 0.082 | 0.080 | 0.087 | 0.077 |
| 7.88 | 0.088 | 0.078 | 0.070 | 0.070 | 0.070 | 0.065 |
| 8.12 | 0.127 | 0.064 | 0.060 | 0.056 | 0.056 | 0.054 |
| 8.38 | 0.065 | 0.038 | 0.041 | 0.041 | 0.050 | 0.044 |
| 8.62 | 0.004 | 0.021 | 0.028 | 0.031 | 0.044 | 0.036 |
| 8.88 | 0.000 | 0.017 | 0.024 | 0.024 | 0.034 | 0.028 |
| 9.12 | 0.005 | 0.016 | 0.019 | 0.018 | 0.026 | 0.021 |
| 9.38 | 0.018 | 0.015 | 0.015 | 0.016 | 0.020 | 0.016 |
| 9.62 | 0.011 | 0.013 | 0.012 | 0.013 | 0.015 | 0.013 |
| 9.88 | 0.018 | 0.010 | 0.010 | 0.010 | 0.011 | 0.011 |
| 10.12 | 0.008 | 0.008 | 0.008 | 0.008 | 0.009 | 0.010 |
| 10.38 | 0.009 | 0.006 | 0.006 | 0.006 | 0.007 | 0.008 |
| 10.62 | 0.009 | 0.004 | 0.005 | 0.006 | 0.006 | 0.007 |
| 10.88 | 0.002 | 0.003 | 0.004 | 0.005 | 0.006 | 0.006 |
| 11.12 | 0.000 | 0.003 | 0.004 | 0.005 | 0.006 | 0.006 |
| 11.38 | 0.000 | 0.003 | 0.004 | 0.005 | 0.005 | 0.005 |
| 11.62 | 0.000 | 0.003 | 0.004 | 0.005 | 0.005 | 0.005 |
| 11.88 | 0.000 | 0.004 | 0.004 | 0.005 | 0.005 | 0.005 |
| 12.12 | 0.003 | 0.005 | 0.005 | 0.005 | 0.005 | 0.004 |
| 12.38 | 0.009 | 0.005 | 0.005 | 0.005 | 0.004 | 0.004 |
| 12.62 | 0.009 | 0.005 | 0.004 | 0.005 | 0.004 | 0.004 |
| 12.88 | 0.005 | 0.004 | 0.004 | 0.005 | 0.004 | 0.004 |
| 13.12 | 0.001 | 0.004 | 0.005 | 0.006 | 0.004 | 0.004 |
| 13.38 | 0.001 | 0.005 | 0.006 | 0.006 | 0.004 | 0.004 |
| 13.62 | 0.002 | 0.007 | 0.006 | 0.006 | 0.003 | 0.004 |
| 13.88 | 0.009 | 0.006 | 0.005 | 0.005 | 0.003 | 0.004 |
| 14.12 | 0.010 | 0.004 | 0.004 | 0.004 | 0.004 | 0.004 |
| 14.38 | 0.005 | 0.003 | 0.004 | 0.004 | 0.004 | 0.003 |
| 14.62 | 0.003 | 0.003 | 0.004 | 0.004 | 0.004 | 0.003 |
| 14.88 | 0.001 | 0.003 | 0.004 | 0.004 | 0.004 | 0.003 |
| 15.12 | 0.003 | 0.004 | 0.004 | 0.004 | 0.004 | 0.003 |
| 15.38 | 0.005 | 0.005 | 0.005 | 0.004 | 0.004 | 0.003 |
| 15.62 | 0.009 | 0.005 | 0.004 | 0.004 | 0.004 | 0.003 |
| 15.88 | 0.007 | 0.004 | 0.003 | 0.004 | 0.004 | 0.003 |
| 16.12 | 0.001 | 0.002 | 0.003 | 0.004 | 0.004 | 0.003 |
| 16.38 | 0.000 | 0.002 | 0.004 | 0.004 | 0.004 | 0.003 |
| 16.62 | 0.000 | 0.005 | 0.005 | 0.005 | 0.004 | 0.004 |
| 16.88 | 0.003 | 0.008 | 0.005 | 0.005 | 0.004 | 0.004 |
| 17.12 | 0.014 | 0.006 | 0.005 | 0.004 | 0.004 | 0.004 |
| 17.38 | 0.010 | 0.003 | 0.003 | 0.003 | 0.004 | 0.004 |
| 17.62 | 0.003 | 0.002 | 0.002 | 0.002 | 0.004 | 0.004 |
| 17.88 | 0.000 | 0.001 | 0.001 | 0.001 | 0.004 | 0.003 |
| 18.12 | 0.000 | 0.001 | 0.001 | 0.001 | 0.003 | 0.003 |
| 18.38 | 0.000 | 0.000 | 0.001 | 0.001 | 0.002 | 0.002 |
| 18.62 | 0.000 | 0.000 | 0.001 | 0.001 | 0.002 | 0.002 |
| 18.88 | 0.000 | 0.000 | 0.000 | 0.001 | 0.001 | 0.001 |
| 19.12 | 0.000 | 0.000 | 0.000 | 0.001 | 0.001 | 0.001 |
| 19.38 | 0.000 | 0.000 | 0.000 | 0.000 | 0.001 | 0.001 |
| 19.62 | 0.000 | 0.000 | 0.000 | 0.000 | 0.001 | 0.001 |
| 19.88 | 0.000 | 0.000 | 0.000 | 0.000 | 0.001 | 0.001 |
| 20.12 | 0.000 | 0.000 | 0.000 | 0.000 | 0.001 | 0.001 |

The spectrum of Br in 1/THz, smoothed by a Gaussian of σ = 0.15 THz, up to 20.1 THz and without the empty rows:

| THz | Harmonic | 300 K | 450 K | 575 K | 700 K | 850 K |
| --- | --- | --- | --- | --- | --- | --- |
| 0.12 | 0.010 | 0.007 | 0.006 | 0.010 | 0.013 | 0.015 |
| 0.38 | 0.015 | 0.016 | 0.017 | 0.017 | 0.022 | 0.024 |
| 0.62 | 0.017 | 0.033 | 0.033 | 0.032 | 0.045 | 0.051 |
| 0.88 | 0.055 | 0.064 | 0.058 | 0.064 | 0.086 | 0.092 |
| 1.12 | 0.093 | 0.094 | 0.086 | 0.098 | 0.119 | 0.129 |
| 1.38 | 0.111 | 0.116 | 0.116 | 0.123 | 0.141 | 0.158 |
| 1.62 | 0.127 | 0.147 | 0.158 | 0.157 | 0.181 | 0.193 |
| 1.88 | 0.196 | 0.192 | 0.197 | 0.191 | 0.213 | 0.217 |
| 2.12 | 0.207 | 0.198 | 0.200 | 0.203 | 0.216 | 0.233 |
| 2.38 | 0.141 | 0.194 | 0.208 | 0.228 | 0.250 | 0.267 |
| 2.62 | 0.210 | 0.249 | 0.277 | 0.292 | 0.302 | 0.287 |
| 2.88 | 0.322 | 0.314 | 0.330 | 0.323 | 0.293 | 0.263 |
| 3.12 | 0.340 | 0.310 | 0.307 | 0.289 | 0.247 | 0.234 |
| 3.38 | 0.270 | 0.280 | 0.261 | 0.243 | 0.213 | 0.213 |
| 3.62 | 0.285 | 0.229 | 0.207 | 0.200 | 0.186 | 0.192 |
| 3.88 | 0.144 | 0.161 | 0.161 | 0.178 | 0.176 | 0.179 |
| 4.12 | 0.117 | 0.148 | 0.178 | 0.199 | 0.196 | 0.185 |
| 4.38 | 0.152 | 0.225 | 0.246 | 0.239 | 0.216 | 0.192 |
| 4.62 | 0.352 | 0.276 | 0.246 | 0.215 | 0.188 | 0.169 |
| 4.88 | 0.279 | 0.195 | 0.161 | 0.139 | 0.130 | 0.127 |
| 5.12 | 0.135 | 0.103 | 0.094 | 0.089 | 0.091 | 0.094 |
| 5.38 | 0.064 | 0.067 | 0.067 | 0.071 | 0.074 | 0.076 |
| 5.62 | 0.044 | 0.061 | 0.061 | 0.064 | 0.064 | 0.064 |
| 5.88 | 0.063 | 0.059 | 0.056 | 0.054 | 0.055 | 0.054 |
| 6.12 | 0.061 | 0.049 | 0.045 | 0.044 | 0.045 | 0.046 |
| 6.38 | 0.055 | 0.037 | 0.035 | 0.036 | 0.038 | 0.039 |
| 6.62 | 0.031 | 0.030 | 0.030 | 0.032 | 0.031 | 0.033 |
| 6.88 | 0.017 | 0.027 | 0.028 | 0.030 | 0.026 | 0.027 |
| 7.12 | 0.022 | 0.026 | 0.027 | 0.027 | 0.024 | 0.023 |
| 7.38 | 0.020 | 0.020 | 0.022 | 0.022 | 0.021 | 0.019 |
| 7.62 | 0.011 | 0.015 | 0.016 | 0.016 | 0.017 | 0.016 |
| 7.88 | 0.008 | 0.012 | 0.013 | 0.013 | 0.013 | 0.012 |
| 8.12 | 0.011 | 0.009 | 0.010 | 0.010 | 0.009 | 0.010 |
| 8.38 | 0.006 | 0.006 | 0.007 | 0.007 | 0.007 | 0.008 |
| 8.62 | 0.000 | 0.004 | 0.005 | 0.006 | 0.006 | 0.006 |
| 8.88 | 0.000 | 0.003 | 0.004 | 0.005 | 0.005 | 0.005 |
| 9.12 | 0.000 | 0.003 | 0.003 | 0.004 | 0.004 | 0.004 |
| 9.38 | 0.001 | 0.002 | 0.003 | 0.003 | 0.004 | 0.004 |
| 9.62 | 0.000 | 0.002 | 0.002 | 0.003 | 0.003 | 0.003 |
| 9.88 | 0.001 | 0.001 | 0.002 | 0.002 | 0.002 | 0.003 |
| 10.12 | 0.000 | 0.001 | 0.002 | 0.002 | 0.002 | 0.002 |
| 10.38 | 0.000 | 0.001 | 0.001 | 0.002 | 0.002 | 0.002 |
| 10.62 | 0.000 | 0.001 | 0.001 | 0.001 | 0.002 | 0.002 |
| 10.88 | 0.000 | 0.001 | 0.001 | 0.001 | 0.001 | 0.002 |
| 11.12 | 0.000 | 0.001 | 0.001 | 0.001 | 0.001 | 0.001 |
| 11.38 | 0.000 | 0.000 | 0.001 | 0.001 | 0.001 | 0.001 |
| 11.62 | 0.000 | 0.000 | 0.001 | 0.001 | 0.001 | 0.001 |
| 11.88 | 0.000 | 0.000 | 0.001 | 0.001 | 0.001 | 0.001 |
| 12.12 | 0.000 | 0.000 | 0.000 | 0.001 | 0.001 | 0.001 |
| 12.38 | 0.000 | 0.000 | 0.000 | 0.001 | 0.001 | 0.001 |
| 12.62 | 0.000 | 0.000 | 0.000 | 0.000 | 0.001 | 0.001 |
| 12.88 | 0.000 | 0.000 | 0.000 | 0.000 | 0.000 | 0.001 |

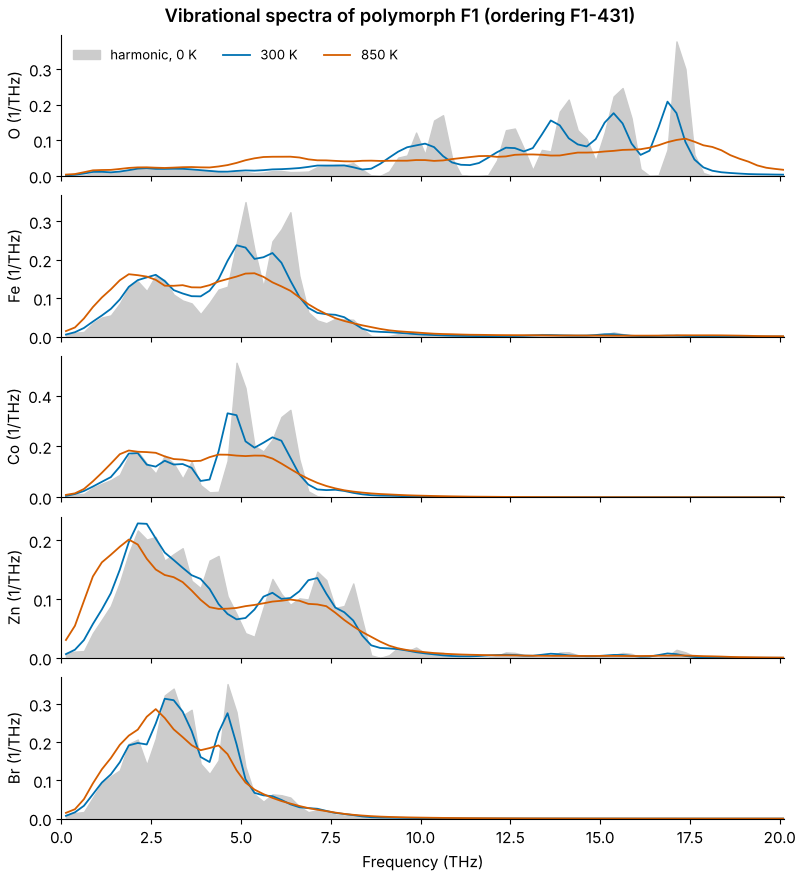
Each element's vibrational spectrum in polymorph F1 (ordering F1-431), from its velocities at 300 and 850 K, over the harmonic spectrum of the same box at 0 K (grey). Each curve has an area of 1.

Each element's mean frequency is the first moment of its spectrum before smoothing, from 0.2 THz to a quarter above the highest harmonic mode. Broad tails count in it, so it can rise while the peaks fall. The table has it in THz, with the error from the scatter between parts of the run, and its change from the harmonic one.

| Element | Harmonic | 300 K | 450 K | 575 K | 700 K | 850 K |
| --- | --- | --- | --- | --- | --- | --- |
| O | 13.04 | 12.72 ± 0.05 (−2.4%) | 12.57 ± 0.04 (−3.6%) | 12.47 ± 0.02 (−4.4%) | 12.53 ± 0.04 (−3.9%) | 12.16 ± 0.09 (−6.8%) |
| Fe | 4.86 | 4.72 ± 0.01 (−2.8%) | 4.71 ± 0.02 (−3.0%) | 4.69 ± 0.02 (−3.4%) | 4.62 ± 0.04 (−4.9%) | 4.57 ± 0.02 (−5.9%) |
| Co | 4.44 | 4.36 ± 0.01 (−1.9%) | 4.29 ± 0.03 (−3.5%) | 4.25 ± 0.03 (−4.4%) | 4.23 ± 0.01 (−4.8%) | 4.13 ± 0.02 (−7.1%) |
| Zn | 4.72 | 4.58 ± 0.02 (−3.0%) | 4.56 ± 0.08 (−3.3%) | 4.56 ± 0.01 (−3.4%) | 4.39 ± 0.05 (−7.1%) | 4.33 ± 0.06 (−8.3%) |
| Br | 3.55 | 3.50 ± 0.01 (−1.4%) | 3.49 ± 0.02 (−1.7%) | 3.47 ± 0.01 (−2.2%) | 3.39 ± 0.02 (−4.5%) | 3.35 ± 0.01 (−5.6%) |

In the runs beside the melt the potential warned, for 3% of the configurations, that its answers are less reliable.

### Ordering F1-1

#### The box

Relaxed again in the learned potential, the cell has 42 atoms, with a = 6.452, b = 6.456 and c = 27.629 Å, α = 92.4°, β = 91.0° and γ = 120.0°. Its volume is 23.694 Å³ per atom, 0.3% more than in r²SCAN+rVV10. This is the smallest cell with its shortest edges, and all directions below refer to it.

| Atom | Element | x | y | z |
| --- | --- | --- | --- | --- |
| 1 | O | 0.1679 | 0.2282 | 0.9980 |
| 2 | O | 0.1711 | 0.6743 | 0.9977 |
| 3 | O | 0.6358 | 0.2029 | 0.0068 |
| 4 | Fe | 0.8061 | 0.4553 | 0.2780 |
| 5 | Fe | 0.1909 | 0.5229 | 0.5025 |
| 6 | Fe | 0.1388 | 0.1220 | 0.2780 |
| 7 | Fe | 0.0520 | 0.8911 | 0.9780 |
| 8 | Fe | 0.8577 | 0.8562 | 0.5024 |
| 9 | Co | 0.5711 | 0.2533 | 0.7252 |
| 10 | Co | 0.9042 | 0.9194 | 0.7253 |
| 11 | Co | 0.5243 | 0.1896 | 0.5025 |
| 12 | Co | 0.4734 | 0.7896 | 0.2781 |
| 13 | Co | 0.2376 | 0.5862 | 0.7253 |
| 14 | Zn | 0.9660 | 0.3621 | 0.0317 |
| 15 | Zn | 0.6206 | 0.2306 | 0.9381 |
| 16 | Zn | 0.4317 | 0.3237 | 0.0465 |
| 17 | Zn | 0.2428 | 0.4816 | 0.9507 |
| 18 | Zn | 0.4589 | 0.8862 | 0.0383 |
| 19 | Br | 0.2510 | 0.2689 | 0.7776 |
| 20 | Br | 0.1297 | 0.7738 | 0.2252 |
| 21 | Br | 0.1542 | 0.4737 | 0.3313 |
| 22 | Br | 0.5595 | 0.5716 | 0.6731 |
| 23 | Br | 0.8430 | 0.1743 | 0.4493 |
| 24 | Br | 0.2055 | 0.2048 | 0.5556 |
| 25 | Br | 0.7445 | 0.7514 | 0.0569 |
| 26 | Br | 0.6467 | 0.6344 | 0.9232 |
| 27 | Br | 0.5815 | 0.9333 | 0.7775 |
| 28 | Br | 0.4620 | 0.4444 | 0.2250 |
| 29 | Br | 0.4847 | 0.1351 | 0.3313 |
| 30 | Br | 0.8931 | 0.2380 | 0.6734 |
| 31 | Br | 0.1821 | 0.8438 | 0.4492 |
| 32 | Br | 0.5360 | 0.8744 | 0.5556 |
| 33 | Br | 0.1236 | 0.4260 | 0.1103 |
| 34 | Br | 0.9397 | 0.2785 | 0.8879 |
| 35 | Br | 0.9149 | 0.6018 | 0.7776 |
| 36 | Br | 0.7911 | 0.1031 | 0.2248 |
| 37 | Br | 0.8150 | 0.8043 | 0.3315 |
| 38 | Br | 0.2261 | 0.9047 | 0.6733 |
| 39 | Br | 0.5125 | 0.5045 | 0.4492 |
| 40 | Br | 0.8664 | 0.5353 | 0.5556 |
| 41 | Br | 0.4080 | 0.0731 | 0.1104 |
| 42 | Br | 0.2617 | 0.9456 | 0.8962 |

It was repeated 3×3×1 times, which gives 378 atoms and a box 16.7 Å wide at its narrowest. The time step was 2 fs, set by the lightest atom.

#### Heating until it flows

Three independent runs began at 100 K and were heated at 20 K/ps at zero pressure, with the cell free to change size and shape. The first run's table has every element. Each row is a mean over 2 ps. An element's order is the projection of its 20 strongest Bragg amplitudes on those of the crystal at rest, Re Σ F(hkl) F₀(hkl)* / Σ |F₀(hkl)|². Vibration lowers it gently, and melting takes it to 0. Its move is the mean squared shift, in Å², of its atoms' mean positions since two rows before. The order counts as lost from where its mean over the atoms stays under 0.25, which sliding layers or turning groups can bring about too. The box flows from where every element's move stays over 1.5 Å².

| T (K) | Enthalpy (meV/atom) | V (Å³/atom) | O order | Fe order | Co order | Zn order | Br order | Mean order | O move | Fe move | Co move | Zn move | Br move |
| --- | --- | --- | --- | --- | --- | --- | --- | --- | --- | --- | --- | --- | --- |
| 120 | 0.0 | 23.905 | 0.99 | 0.98 | 0.99 | 0.99 | 0.97 | 0.98 | 0.00 | 0.00 | 0.00 | 0.00 | 0.00 |
| 160 | 11.1 | 23.913 | 0.99 | 0.97 | 0.98 | 0.98 | 0.96 | 0.97 | 0.00 | 0.00 | 0.00 | 0.00 | 0.00 |
| 200 | 20.3 | 23.920 | 0.99 | 0.98 | 0.98 | 0.97 | 0.95 | 0.96 | 0.01 | 0.00 | 0.00 | 0.01 | 0.00 |
| 240 | 31.0 | 24.059 | 0.98 | 0.97 | 0.97 | 0.97 | 0.95 | 0.96 | 0.00 | 0.00 | 0.00 | 0.00 | 0.00 |
| 280 | 42.7 | 24.074 | 0.98 | 0.96 | 0.97 | 0.96 | 0.93 | 0.94 | 0.00 | 0.00 | 0.00 | 0.01 | 0.00 |
| 320 | 53.0 | 24.282 | 0.97 | 0.96 | 0.97 | 0.95 | 0.92 | 0.94 | 0.01 | 0.00 | 0.00 | 0.01 | 0.00 |
| 360 | 63.1 | 24.389 | 0.98 | 0.95 | 0.96 | 0.93 | 0.92 | 0.93 | 0.00 | 0.00 | 0.00 | 0.01 | 0.00 |
| 400 | 75.8 | 24.409 | 0.98 | 0.94 | 0.96 | 0.89 | 0.90 | 0.91 | 0.01 | 0.01 | 0.01 | 0.02 | 0.01 |
| 440 | 81.4 | 24.398 | 0.97 | 0.94 | 0.95 | 0.93 | 0.90 | 0.92 | 0.00 | 0.01 | 0.01 | 0.02 | 0.01 |
| 480 | 99.3 | 24.400 | 0.97 | 0.93 | 0.94 | 0.88 | 0.87 | 0.90 | 0.01 | 0.01 | 0.00 | 0.08 | 0.01 |
| 520 | 105.7 | 24.570 | 0.96 | 0.91 | 0.94 | 0.86 | 0.87 | 0.89 | 0.02 | 0.00 | 0.00 | 0.06 | 0.01 |
| 560 | 116.3 | 24.409 | 0.96 | 0.91 | 0.93 | 0.90 | 0.85 | 0.88 | 0.02 | 0.01 | 0.00 | 0.09 | 0.01 |
| 600 | 129.4 | 24.642 | 0.92 | 0.89 | 0.92 | 0.78 | 0.83 | 0.85 | 0.07 | 0.01 | 0.00 | 0.18 | 0.01 |
| 640 | 143.2 | 24.938 | 0.95 | 0.89 | 0.91 | 0.76 | 0.82 | 0.84 | 0.03 | 0.01 | 0.02 | 0.20 | 0.03 |
| 680 | 159.3 | 25.105 | 0.93 | 0.88 | 0.91 | 0.71 | 0.78 | 0.81 | 0.13 | 0.05 | 0.02 | 0.48 | 0.05 |
| 720 | 165.4 | 24.982 | 0.86 | 0.71 | 0.85 | 0.66 | 0.57 | 0.65 | 0.05 | 0.56 | 0.28 | 0.13 | 0.36 |
| 760 | 176.6 | 25.103 | 0.56 | 0.44 | 0.75 | 0.22 | 0.28 | 0.37 | 0.48 | 0.79 | 0.37 | 0.53 | 0.55 |
| 800 | 187.9 | 25.213 | 0.78 | 0.31 | 0.48 | 0.59 | 0.17 | 0.31 | 0.06 | 0.75 | 0.50 | 0.26 | 0.55 |
| 840 | 195.6 | 25.274 | 0.70 | 0.33 | 0.21 | 0.53 | 0.10 | 0.24 | 0.66 | 0.30 | 0.56 | 1.21 | 0.42 |
| 880 | 210.0 | 25.052 | 0.87 | 0.34 | 0.01 | 0.66 | 0.39 | 0.41 | 1.47 | 0.57 | 0.23 | 1.78 | 0.56 |
| 920 | 223.5 | 25.409 | 0.89 | 0.32 | 0.10 | 0.59 | 0.30 | 0.35 | 0.59 | 0.38 | 0.16 | 0.69 | 0.35 |
| 960 | 241.9 | 25.615 | 0.84 | 0.31 | 0.08 | 0.56 | 0.39 | 0.40 | 0.08 | 0.08 | 0.05 | 0.19 | 0.05 |
| 1000 | 237.4 | 25.429 | 0.85 | 0.30 | 0.14 | 0.55 | 0.30 | 0.35 | 0.03 | 0.06 | 0.02 | 0.18 | 0.02 |
| 1040 | 265.9 | 25.591 | 0.80 | 0.28 | 0.11 | 0.42 | 0.26 | 0.30 | 0.03 | 0.09 | 0.04 | 0.23 | 0.04 |
| 1080 | 266.7 | 25.590 | 0.79 | 0.28 | 0.09 | 0.43 | 0.31 | 0.33 | 0.17 | 0.11 | 0.04 | 0.53 | 0.06 |
| 1120 | 287.9 | 25.934 | 0.85 | 0.32 | 0.10 | 0.52 | 0.21 | 0.29 | 0.05 | 0.43 | 0.24 | 0.40 | 0.27 |
| 1160 | 311.0 | 26.639 | 0.80 | 0.25 | 0.02 | 0.48 | 0.26 | 0.29 | 0.09 | 0.23 | 0.19 | 0.50 | 0.16 |
| 1200 | 334.9 | 26.575 | 0.65 | 0.19 | 0.16 | 0.33 | 0.23 | 0.26 | 0.32 | 1.14 | 0.45 | 1.79 | 0.51 |
| 1240 | 338.6 | 26.612 | 0.64 | 0.21 | 0.06 | 0.29 | 0.23 | 0.24 | 0.32 | 0.43 | 0.07 | 1.87 | 0.09 |
| 1280 | 342.3 | 26.907 | 0.69 | 0.22 | 0.06 | 0.32 | 0.16 | 0.21 | 0.35 | 0.38 | 0.51 | 1.84 | 0.35 |
| 1320 | 360.0 | 26.816 | 0.59 | 0.20 | 0.06 | 0.34 | 0.26 | 0.26 | 0.34 | 0.26 | 0.28 | 1.71 | 0.16 |
| 1360 | 379.9 | 27.642 | 0.59 | 0.16 | 0.06 | 0.25 | 0.16 | 0.19 | 0.34 | 0.22 | 0.72 | 1.19 | 0.32 |
| 1400 | 394.0 | 28.002 | 0.56 | 0.16 | 0.34 | 0.20 | 0.15 | 0.21 | 0.51 | 2.29 | 4.01 | 1.84 | 2.57 |
| 1440 | 434.1 | 28.428 | 0.42 | -0.06 | 0.14 | 0.16 | 0.05 | 0.09 | 1.11 | 3.55 | 2.66 | 2.57 | 2.36 |
| 1480 | 470.1 | 29.488 | 0.34 | -0.05 | 0.01 | 0.20 | 0.00 | 0.05 | 2.08 | 5.59 | 3.82 | 3.62 | 3.46 |
| 1520 | 514.2 | 30.985 | 0.26 | 0.03 | 0.04 | 0.10 | -0.01 | 0.03 | 2.22 | 9.35 | 7.61 | 5.61 | 6.85 |
| 1560 | 545.6 | 33.091 | 0.22 | 0.05 | 0.00 | 0.14 | 0.00 | 0.04 | 4.71 | 11.75 | 8.86 | 9.15 | 8.92 |
| 1600 | 553.8 | 34.853 | 0.11 | 0.01 | 0.01 | 0.11 | 0.01 | 0.03 | 8.23 | 11.17 | 10.38 | 12.33 | 11.01 |
| 1640 | 581.2 | 35.670 | 0.08 | 0.01 | 0.01 | 0.11 | 0.01 | 0.03 | 6.73 | 13.24 | 11.52 | 10.43 | 14.31 |
| 1680 | 587.8 | 35.716 | 0.09 | -0.02 | 0.01 | 0.04 | 0.01 | 0.02 | 4.15 | 15.18 | 16.18 | 7.25 | 16.20 |
| 1720 | 599.5 | 36.006 | 0.10 | -0.01 | 0.01 | 0.05 | 0.00 | 0.01 | 5.51 | 18.91 | 13.28 | 7.96 | 16.43 |

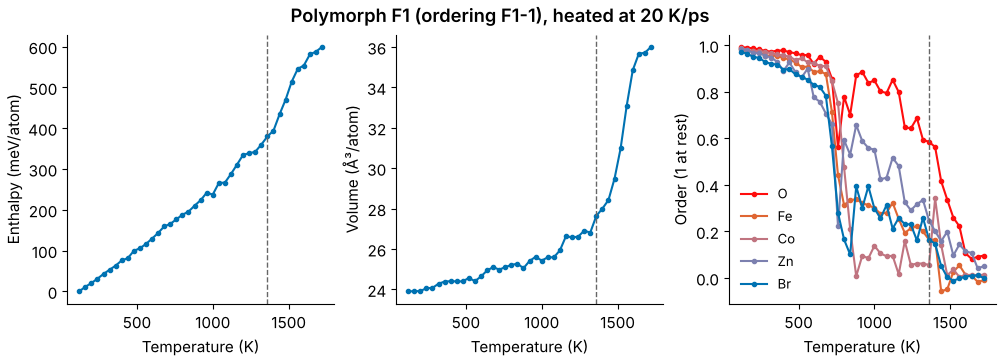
The enthalpy (from the first point), volume and each element's order as polymorph F1 (ordering F1-1) is heated at 20 K/ps in the learned potential. The dashed line, at 1360 K, is where the order's mean over the atoms falls under 0.25 for good.

Heated at 20 K/ps, the crystal lost its order at about 1360 K, and all its atoms flowed from about 1480 K. A perfect crystal with no surface superheats at this rate, so it would melt below where it flowed.

Another run, with the order's mean over the atoms, and the least move among the elements:

| T (K) | Enthalpy (meV/atom) | V (Å³/atom) | Mean order | Move |
| --- | --- | --- | --- | --- |
| 120 | 0.0 | 23.814 | 0.97 | 0.00 |
| 160 | 11.2 | 23.905 | 0.96 | 0.00 |
| 200 | 21.8 | 24.001 | 0.94 | 0.01 |
| 240 | 32.5 | 24.013 | 0.94 | 0.01 |
| 280 | 42.2 | 24.052 | 0.92 | 0.00 |
| 320 | 52.1 | 24.020 | 0.90 | 0.02 |
| 360 | 62.2 | 24.275 | 0.88 | 0.01 |
| 400 | 75.9 | 24.229 | 0.88 | 0.01 |
| 440 | 84.7 | 24.542 | 0.86 | 0.01 |
| 480 | 94.7 | 24.586 | 0.78 | 0.01 |
| 520 | 108.0 | 24.450 | 0.60 | 0.20 |
| 560 | 121.5 | 24.600 | 0.56 | 0.06 |
| 600 | 133.2 | 24.605 | 0.55 | 0.02 |
| 640 | 138.5 | 24.817 | 0.58 | 0.01 |
| 680 | 151.8 | 24.851 | 0.53 | 0.01 |
| 720 | 166.7 | 24.777 | 0.57 | 0.02 |
| 760 | 171.1 | 24.966 | 0.51 | 0.01 |
| 800 | 196.0 | 25.121 | 0.49 | 0.05 |
| 840 | 204.8 | 25.397 | 0.50 | 0.06 |
| 880 | 208.5 | 25.451 | 0.48 | 0.07 |
| 920 | 216.3 | 25.548 | 0.56 | 0.05 |
| 960 | 238.9 | 26.038 | 0.45 | 0.06 |
| 1000 | 236.5 | 25.447 | 0.25 | 0.08 |
| 1040 | 256.7 | 25.626 | 0.17 | 0.93 |
| 1080 | 272.0 | 25.842 | 0.12 | 0.08 |
| 1120 | 284.5 | 26.281 | 0.20 | 0.20 |
| 1160 | 297.5 | 26.903 | 0.26 | 0.33 |
| 1200 | 320.0 | 26.692 | 0.28 | 0.11 |
| 1240 | 326.9 | 26.635 | 0.22 | 0.76 |
| 1280 | 353.3 | 26.742 | 0.24 | 0.48 |
| 1320 | 363.0 | 26.878 | 0.16 | 0.35 |
| 1360 | 376.6 | 27.198 | 0.23 | 0.75 |
| 1400 | 411.4 | 27.383 | 0.28 | 0.71 |
| 1440 | 440.1 | 27.919 | 0.17 | 1.44 |
| 1480 | 478.3 | 29.744 | 0.12 | 3.12 |
| 1520 | 517.2 | 31.173 | 0.08 | 5.70 |
| 1560 | 539.2 | 32.358 | 0.04 | 3.68 |
| 1600 | 546.3 | 32.962 | 0.03 | 4.95 |
| 1640 | 560.3 | 33.659 | 0.03 | 6.83 |
| 1680 | 570.8 | 34.380 | 0.03 | 5.03 |

Another run, with the order's mean over the atoms, and the least move among the elements:

| T (K) | Enthalpy (meV/atom) | V (Å³/atom) | Mean order | Move |
| --- | --- | --- | --- | --- |
| 120 | 0.0 | 23.814 | 0.98 | 0.00 |
| 160 | 10.9 | 23.787 | 0.97 | 0.00 |
| 200 | 22.4 | 23.957 | 0.97 | 0.00 |
| 240 | 30.7 | 24.136 | 0.95 | 0.00 |
| 280 | 42.6 | 24.046 | 0.95 | 0.00 |
| 320 | 53.6 | 24.428 | 0.93 | 0.00 |
| 360 | 63.7 | 24.346 | 0.94 | 0.00 |
| 400 | 77.6 | 24.450 | 0.92 | 0.00 |
| 440 | 84.5 | 24.318 | 0.93 | 0.00 |
| 480 | 96.6 | 24.403 | 0.90 | 0.01 |
| 520 | 110.7 | 24.770 | 0.89 | 0.01 |
| 560 | 120.1 | 24.801 | 0.85 | 0.00 |
| 600 | 130.7 | 24.928 | 0.85 | 0.02 |
| 640 | 143.3 | 24.969 | 0.82 | 0.01 |
| 680 | 153.0 | 25.207 | 0.79 | 0.01 |
| 720 | 170.1 | 25.325 | 0.79 | 0.04 |
| 760 | 175.4 | 25.400 | 0.71 | 0.04 |
| 800 | 184.9 | 25.303 | 0.59 | 0.04 |
| 840 | 211.6 | 25.491 | 0.55 | 0.58 |
| 880 | 216.0 | 25.595 | 0.44 | 0.14 |
| 920 | 226.3 | 25.905 | 0.44 | 0.06 |
| 960 | 246.0 | 25.726 | 0.37 | 0.05 |
| 1000 | 255.3 | 25.771 | 0.34 | 0.13 |
| 1040 | 258.6 | 26.031 | 0.29 | 0.02 |
| 1080 | 282.6 | 26.061 | 0.35 | 0.04 |
| 1120 | 296.3 | 26.457 | 0.35 | 0.20 |
| 1160 | 306.4 | 26.511 | 0.28 | 0.05 |
| 1200 | 321.5 | 26.920 | 0.29 | 0.16 |
| 1240 | 325.6 | 27.078 | 0.35 | 0.22 |
| 1280 | 340.7 | 26.748 | 0.31 | 0.08 |
| 1320 | 371.0 | 27.311 | 0.29 | 0.11 |
| 1360 | 380.0 | 27.587 | 0.27 | 0.14 |
| 1400 | 394.0 | 27.612 | 0.22 | 0.44 |
| 1440 | 435.2 | 28.493 | 0.14 | 0.66 |
| 1480 | 467.3 | 29.632 | 0.13 | 1.12 |
| 1520 | 506.4 | 31.385 | 0.07 | 2.72 |
| 1560 | 541.7 | 33.598 | 0.03 | 4.02 |
| 1600 | 556.7 | 35.384 | 0.03 | 2.58 |
| 1640 | 570.2 | 36.777 | 0.03 | 4.77 |
| 1680 | 582.6 | 37.483 | 0.03 | 6.25 |
| 1720 | 605.7 | 39.069 | 0.03 | 9.63 |
| 1760 | 631.1 | 39.275 | 0.03 | 7.66 |
| 1800 | 637.4 | 40.149 | 0.01 | 6.07 |

Read in the same way, the runs give:

| Run | Order lost (K) | Flows (K) |
| --- | --- | --- |
| 1 | 1360 | 1480 |
| 2 | 1440 | 1480 |
| 3 | 1400 | 1520 |

Over 3 independent heating runs the order was lost at 1400 ± 23 K. That error is the runs' scatter, and leaves out the potential's own. It is the standard error of the mean, or half the step between rows if that is larger.

#### The crystal beside its own melt

A second copy of the box was melted, and cooled to 1080 K. That melt and the crystal were each followed there for 8 ps at zero pressure. The enthalpy is from the crystal at rest. Errors are from five blocks, and are doubled, since blocks so short are correlated.

|  | Enthalpy (meV/atom) | V (Å³/atom) |
| --- | --- | --- |
| Crystal | 311.2 ± 8.7 | 26.183 ± 0.098 |
| Melt | 409.7 ± 7.1 | 34.106 ± 0.570 |

So the heat of melting at that temperature is 409.7 − 311.2 = 98 ± 11 meV per atom, and the volume changes by 34.106/26.183 − 1 = 30%. A melt that is thick at that temperature may not have had time to settle, which those errors leave out.

A surface takes away the barrier to melting, so such a melt was stacked on a slab of the crystal 34.6 Å thick, cut across the b axis where that leaves the least dipole. That gave 1134 atoms, 59.0 Å long, with two interfaces of 559 Å². Copies settled for 4 ps at each temperature and then ran for 40 ps at zero pressure. Melting takes up heat and freezing gives it out, so the enthalpy shows which side grows. The table has it in meV per atom, from the mean of each run's first three values.

| Time (ps) | 870 K | 980 K | 1090 K | 1200 K | 1310 K | 1420 K |
| --- | --- | --- | --- | --- | --- | --- |
| 1 | 0.3 | 0.4 | -3.7 | -3.4 | 1.4 | -7.6 |
| 3 | 0.5 | 0.6 | 0.8 | 0.1 | 2.5 | 2.0 |
| 5 | -0.8 | -1.0 | 2.9 | 3.3 | -3.9 | 5.6 |
| 7 | -0.8 | -1.5 | -3.0 | 4.2 | -0.8 | 0.8 |
| 9 | -5.5 | 5.1 | -4.1 | 8.0 | 13.4 | 4.9 |
| 11 | -7.9 | 1.6 | 3.1 | 18.4 | 19.0 | 11.5 |
| 13 | -11.0 | 1.3 | 6.1 | 17.9 | 26.5 | 14.6 |
| 15 | -1.3 | -3.0 | 4.1 | 29.7 | 30.1 | 17.2 |
| 17 | -2.1 | -1.6 | 10.1 | 31.2 | 31.3 | 14.3 |
| 19 | -1.4 | -0.1 | 9.6 | 41.9 | 33.6 | 14.8 |
| 21 | -2.4 | 0.6 | 10.3 | 40.7 | 32.7 | 8.6 |
| 23 | -5.5 | -5.1 | 7.7 | 46.3 | 27.6 | 8.0 |
| 25 | -8.1 | 4.4 | 10.0 | 49.0 | 32.4 | 14.1 |
| 27 | -4.9 | 3.1 | 6.0 | 53.8 | 36.0 | 18.8 |
| 29 | -4.9 | 6.4 | 19.3 | 53.1 | 37.8 | 17.1 |
| 31 | -9.7 | 6.4 | 23.7 | 58.1 | 36.3 | 13.8 |
| 33 | -10.5 | 3.1 | 24.9 | 51.7 | 30.4 | 12.2 |
| 35 | -7.3 | -2.2 | 28.3 | 48.7 | 30.9 | 8.0 |
| 37 | -4.8 | 5.3 | 27.9 | 44.4 | 36.2 | 7.8 |
| 39 | -8.4 | 10.0 | 29.8 | 54.9 | 38.7 | 14.7 |

The mean of the last three values, over the heat of melting of 98 meV per atom, is the run's rise, which is about the share of the box that melted between those times. It misses what melted sooner, so it can be small in a hot run whose slab has gone. Its error is from the scatter between successive values, taken 1.6 times since they are correlated. The table also gives the share of each element's atoms in the slab that ended within 1.5 Å of where they began, and the share of the melt's atoms within 0.7 Å of the crystal's lattice, carried on beyond its faces, at the start and at the end. A run melts if its rise is over 6% and over twice its error. If instead no element kept 30% of its places, its slab counts as gone, by melting while it settled, provided that a colder run melted. Otherwise it has only left its places, as sliding would do too. It grows if half the melt ends on the lattice, or if the enthalpy fell by 6% and the share on the lattice rose by 10 points, since a cold melt also gives out heat by relaxing.

| T (K) | Rise (%) | O kept (%) | Fe kept (%) | Co kept (%) | Zn kept (%) | Br kept (%) | Melt on the lattice (%) | Verdict |
| --- | --- | --- | --- | --- | --- | --- | --- | --- |
| 870 | -7 ± 3 | 91 | 90 | 94 | 67 | 91 | 4 to 4 | steady |
| 980 | 4 ± 4 | 4 | 6 | 34 | 8 | 19 | 3 to 2 | steady |
| 1090 | 29 ± 4 | 4 | 6 | 9 | 4 | 5 | 3 to 3 | melts |
| 1200 | 50 ± 5 | 0 | 1 | 2 | 0 | 2 | 3 to 3 | melts |
| 1310 | 36 ± 4 | 2 | 0 | 0 | 1 | 1 | 2 to 1 | melts |
| 1420 | 10 ± 4 | 2 | 0 | 0 | 0 | 0 | 2 to 1 | melts |

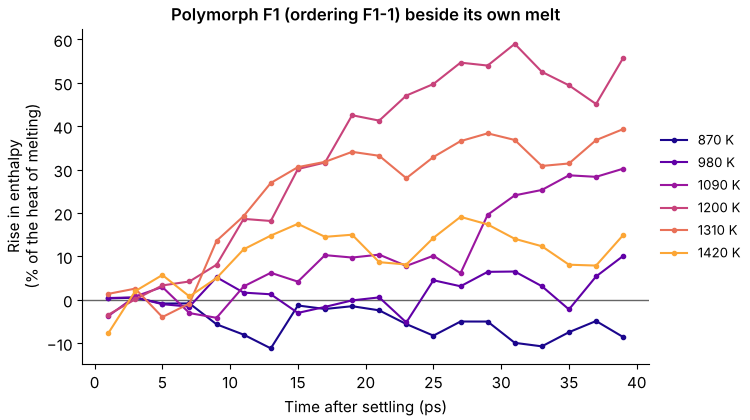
The enthalpy of a box of polymorph F1 (ordering F1-1) and its melt against time, at 6 temperatures, from each run's start and as a share of the heat of melting. A rising line is melting, and a falling one is growth or a relaxing melt. A level line is a slab that neither melts nor grows, or one that has already gone.

Beside its own melt it melted from 1090 K, and at 980 K did not clearly melt in 40 ps. It was never seen to grow, so the melting point may be well below 1090 K, and below runs in which the slab stood. A complex crystal grows far more slowly than it melts, and a slab this thin can melt a little below the bulk. This is melting to a liquid of the same composition, and a real sample may first split into other compounds, which takes longer than any of these runs.

#### Runs at fixed temperatures

Independent runs began from the crystal at rest. Each settled for 10 ps and was measured for 20 ps at zero pressure, and then ran for 20 ps in its mean cell with a weak thermostat, so that the vibrations are undisturbed. The temperatures were chosen from the runs above. The enthalpy is measured from the crystal at rest, and errors are from five blocks.

| T set (K) | T found (K) | Enthalpy (meV/atom) | V (Å³/atom) | a (Å) | b (Å) | c (Å) | α (°) | β (°) | γ (°) |
| --- | --- | --- | --- | --- | --- | --- | --- | --- | --- |
| 300 | 304 | 80.0 ± 0.4 | 24.192 ± 0.028 | 6.491 ± 0.004 | 6.477 ± 0.004 | 27.956 ± 0.028 | 91.89 ± 0.09 | 91.36 ± 0.07 | 120.01 ± 0.03 |
| 475 | 471 | 126.6 ± 0.9 | 24.570 ± 0.053 | 6.526 ± 0.007 | 6.507 ± 0.007 | 28.104 ± 0.058 | 92.76 ± 0.34 | 90.28 ± 0.43 | 119.97 ± 0.07 |
| 650 | 643 | 174.5 ± 1.7 | 24.938 ± 0.069 | 6.542 ± 0.006 | 6.529 ± 0.005 | 28.341 ± 0.099 | 92.35 ± 0.42 | 88.95 ± 0.22 | 119.98 ± 0.11 |
| 825 | 808 | 223.9 ± 1.0 | 25.532 ± 0.153 | 6.571 ± 0.004 | 6.573 ± 0.012 | 28.816 ± 0.161 | 92.68 ± 0.37 | 92.22 ± 0.31 | 120.12 ± 0.10 |
| 1000 | 982 | 279.2 ± 3.1 | 25.850 ± 0.094 | 6.582 ± 0.014 | 6.632 ± 0.021 | 28.920 ± 0.113 | 97.56 ± 0.27 | 87.98 ± 0.61 | 119.72 ± 0.17 |

A run that is still changing shows a drift. These are successive tenths of each measured stretch, as the enthalpy in meV per atom and V in Å³ per atom.

| Tenth | 300 K | 475 K | 650 K | 825 K | 1000 K |
| --- | --- | --- | --- | --- | --- |
| 1 | 77.3, 24.223 | 125.9, 24.513 | 167.0, 24.999 | 226.1, 26.100 | 278.1, 26.331 |
| 2 | 80.8, 24.090 | 126.5, 24.569 | 175.0, 25.271 | 221.3, 25.993 | 283.7, 26.063 |
| 3 | 80.0, 24.156 | 128.5, 24.726 | 177.3, 24.973 | 222.9, 25.652 | 273.3, 26.012 |
| 4 | 80.4, 24.104 | 126.7, 24.551 | 180.1, 25.017 | 220.4, 25.665 | 278.3, 25.766 |
| 5 | 81.2, 24.110 | 123.7, 24.567 | 176.2, 24.985 | 223.5, 25.286 | 288.0, 25.786 |
| 6 | 81.5, 24.224 | 123.3, 24.496 | 180.7, 24.933 | 222.1, 25.242 | 286.3, 25.567 |
| 7 | 81.8, 24.272 | 125.4, 24.394 | 175.5, 24.831 | 221.5, 25.126 | 269.6, 25.846 |
| 8 | 78.6, 24.308 | 129.1, 24.427 | 169.3, 24.944 | 225.8, 25.271 | 268.4, 25.659 |
| 9 | 78.4, 24.210 | 126.2, 24.713 | 172.9, 24.770 | 228.8, 25.492 | 280.8, 25.725 |
| 10 | 80.1, 24.225 | 130.9, 24.740 | 171.1, 24.652 | 226.6, 25.491 | 285.3, 25.743 |

Straight lines were put through the runs at 300 and 475 K. They take the two coldest runs, and further ones for as long as the framework stands, no element diffuses and the relaxed frame stays within 3 meV per atom of the coldest's (below). A line's slope is Σ (T − T̄) y / Σ (T − T̄)², where T is the temperature found and Σ (T − T̄)² = 13944 K². With y = ln V, the volume's expansion is 1.293/13944 = 93 ± 15 × 10⁻⁶/K. The same for a, b and c gives 32 ± 7, 28 ± 8 and 32 ± 14 × 10⁻⁶/K. With y the enthalpy in meV, the heat capacity is 3892/13944 = 0.2791 meV/K per atom, or 3.24 ± 0.07 k. The errors are from the blocks' errors, or from the points' scatter about the line where that is larger. These are means over that range with classical nuclei, and a classical harmonic crystal has exactly 3 k.

#### Whether it survives

The last frame of each run was relaxed at 0 K, cell and all. A crystal that only vibrated returns to its starting energy, one that gathered defects ends above it, and an end below it is a lower structure or distortion that this box can hold. The framework counts as standing if the order's mean over the atoms is over 0.2 and some element's is over 0.3.

| T (K) | O order | Fe order | Co order | Zn order | Br order | Mean order | Relaxed energy (meV/atom) | Relaxed V (Å³/atom) | Atoms off their sites |
| --- | --- | --- | --- | --- | --- | --- | --- | --- | --- |
| 300 | 0.98 | 0.96 | 0.97 | 0.92 | 0.93 | 0.94 | 0.4 | 23.720 | 3 Zn |
| 475 | 0.97 | 0.93 | 0.94 | 0.90 | 0.88 | 0.90 | 0.0 | 23.695 | 0 |
| 650 | 0.34 | 0.27 | 0.44 | 0.38 | 0.38 | 0.37 | 1.2 | 23.823 | 12 O, 27 Fe, 36 Co, 27 Zn, 162 Br |
| 825 | 0.34 | 0.21 | 0.23 | 0.37 | 0.18 | 0.22 | 0.8 | 23.776 | 18 O, 36 Fe, 45 Co, 36 Zn, 162 Br |
| 1000 | 0.72 | 0.22 | 0.33 | 0.36 | 0.15 | 0.24 | 8.1 | 23.948 | 16 O, 42 Fe, 45 Co, 37 Zn, 177 Br |

The framework stood for 50 ps at 300, 475, 650, 825 and 1000 K. Relaxed at 0 K, the last frame from 475 K returned to the starting structure. That from 1000 K ended 8.1 meV per atom above the starting structure, with 317 atoms more than 0.7 Å from any starting site of their element, and 650 and 825 K gave a higher state too. That from 300 K ended level with the starting structure, with 3 atoms more than 0.7 Å from any starting site of their element. At 650 and 1000 K a fifth or more of every element lay over 0.7 Å from any starting site of that element once the last frame was relaxed, as when a layer or chain slides or a part of the box changes its form. At 825 K a fifth or more of every element ended over 2 Å from its start, as when a layer or chain slides or a part of the box changes its form. No element's own diffusion was resolved while the framework stood.

#### Thermal motion

The atoms' paths were followed over the last 40 ps of each run.

The mean squared displacement of O, in Å²:

| Time (ps) | 300 K | 475 K | 650 K | 825 K | 1000 K |
| --- | --- | --- | --- | --- | --- |
| 0.05 | 0.027 | 0.050 | 0.070 | 0.101 | 0.117 |
| 0.10 | 0.037 | 0.068 | 0.103 | 0.146 | 0.178 |
| 0.15 | 0.048 | 0.086 | 0.134 | 0.187 | 0.215 |
| 0.25 | 0.061 | 0.112 | 0.190 | 0.259 | 0.298 |
| 0.45 | 0.064 | 0.127 | 0.262 | 0.346 | 0.376 |
| 0.75 | 0.064 | 0.142 | 0.373 | 0.466 | 0.456 |
| 1.35 | 0.072 | 0.178 | 0.588 | 0.718 | 0.509 |
| 2.30 | 0.067 | 0.206 | 0.871 | 1.168 | 0.617 |
| 4.00 | 0.062 | 0.147 | 1.478 | 1.676 | 0.614 |
| 6.00 | 0.068 | 0.192 | 2.477 | 2.168 | 0.705 |
| 8.00 | 0.074 | 0.192 | 3.437 | 2.479 | 0.705 |
| 10.00 | 0.064 | 0.174 | 4.520 | 2.802 | 0.720 |
| 12.00 | 0.074 | 0.168 | 5.299 | 3.228 | 0.748 |
| 14.00 | 0.062 | 0.163 | 5.480 | 3.626 | 0.689 |
| 16.00 | 0.068 | 0.171 | 6.198 | 3.870 | 0.841 |

The mean squared displacement of Fe, in Å²:

| Time (ps) | 300 K | 475 K | 650 K | 825 K | 1000 K |
| --- | --- | --- | --- | --- | --- |
| 0.05 | 0.026 | 0.044 | 0.059 | 0.077 | 0.094 |
| 0.10 | 0.063 | 0.107 | 0.148 | 0.196 | 0.245 |
| 0.15 | 0.077 | 0.138 | 0.198 | 0.272 | 0.350 |
| 0.25 | 0.101 | 0.183 | 0.274 | 0.385 | 0.498 |
| 0.45 | 0.085 | 0.166 | 0.303 | 0.439 | 0.561 |
| 0.75 | 0.094 | 0.192 | 0.408 | 0.558 | 0.646 |
| 1.35 | 0.099 | 0.229 | 0.588 | 0.809 | 0.804 |
| 2.30 | 0.081 | 0.223 | 0.701 | 1.173 | 1.090 |
| 4.00 | 0.088 | 0.185 | 0.820 | 1.499 | 1.402 |
| 6.00 | 0.084 | 0.218 | 1.108 | 1.792 | 1.646 |
| 8.00 | 0.089 | 0.226 | 1.256 | 1.960 | 1.874 |
| 10.00 | 0.082 | 0.195 | 1.584 | 2.224 | 2.171 |
| 12.00 | 0.085 | 0.208 | 1.634 | 2.201 | 2.323 |
| 14.00 | 0.084 | 0.202 | 1.803 | 2.419 | 2.226 |
| 16.00 | 0.087 | 0.204 | 2.079 | 2.571 | 2.094 |

The mean squared displacement of Co, in Å²:

| Time (ps) | 300 K | 475 K | 650 K | 825 K | 1000 K |
| --- | --- | --- | --- | --- | --- |
| 0.05 | 0.028 | 0.044 | 0.060 | 0.074 | 0.090 |
| 0.10 | 0.069 | 0.110 | 0.152 | 0.191 | 0.238 |
| 0.15 | 0.084 | 0.139 | 0.204 | 0.264 | 0.338 |
| 0.25 | 0.108 | 0.178 | 0.274 | 0.360 | 0.471 |
| 0.45 | 0.090 | 0.161 | 0.290 | 0.396 | 0.520 |
| 0.75 | 0.105 | 0.188 | 0.368 | 0.486 | 0.571 |
| 1.35 | 0.098 | 0.205 | 0.526 | 0.676 | 0.714 |
| 2.30 | 0.085 | 0.189 | 0.655 | 0.873 | 0.915 |
| 4.00 | 0.089 | 0.167 | 0.679 | 1.049 | 1.025 |
| 6.00 | 0.088 | 0.198 | 0.799 | 1.112 | 1.215 |
| 8.00 | 0.091 | 0.197 | 0.803 | 1.222 | 1.276 |
| 10.00 | 0.098 | 0.184 | 0.889 | 1.379 | 1.460 |
| 12.00 | 0.086 | 0.195 | 0.847 | 1.207 | 1.580 |
| 14.00 | 0.091 | 0.180 | 0.933 | 1.220 | 1.600 |
| 16.00 | 0.094 | 0.187 | 1.102 | 1.337 | 1.543 |

The mean squared displacement of Zn, in Å²:

| Time (ps) | 300 K | 475 K | 650 K | 825 K | 1000 K |
| --- | --- | --- | --- | --- | --- |
| 0.05 | 0.022 | 0.036 | 0.050 | 0.068 | 0.077 |
| 0.10 | 0.053 | 0.091 | 0.131 | 0.179 | 0.204 |
| 0.15 | 0.078 | 0.135 | 0.202 | 0.275 | 0.318 |
| 0.25 | 0.103 | 0.190 | 0.310 | 0.429 | 0.503 |
| 0.45 | 0.107 | 0.220 | 0.401 | 0.568 | 0.687 |
| 0.75 | 0.113 | 0.260 | 0.545 | 0.726 | 0.839 |
| 1.35 | 0.124 | 0.314 | 0.790 | 1.012 | 0.976 |
| 2.30 | 0.121 | 0.377 | 1.106 | 1.481 | 1.233 |
| 4.00 | 0.121 | 0.365 | 1.731 | 2.038 | 1.464 |
| 6.00 | 0.136 | 0.433 | 2.720 | 2.580 | 1.728 |
| 8.00 | 0.131 | 0.434 | 3.727 | 2.834 | 1.911 |
| 10.00 | 0.126 | 0.393 | 4.776 | 3.164 | 2.031 |
| 12.00 | 0.136 | 0.398 | 5.616 | 3.510 | 2.235 |
| 14.00 | 0.132 | 0.404 | 5.735 | 3.892 | 2.439 |
| 16.00 | 0.138 | 0.426 | 6.606 | 4.120 | 2.835 |

The mean squared displacement of Br, in Å²:

| Time (ps) | 300 K | 475 K | 650 K | 825 K | 1000 K |
| --- | --- | --- | --- | --- | --- |
| 0.05 | 0.021 | 0.034 | 0.046 | 0.059 | 0.071 |
| 0.10 | 0.060 | 0.098 | 0.135 | 0.174 | 0.211 |
| 0.15 | 0.087 | 0.143 | 0.203 | 0.266 | 0.327 |
| 0.25 | 0.097 | 0.165 | 0.253 | 0.341 | 0.428 |
| 0.45 | 0.099 | 0.169 | 0.297 | 0.394 | 0.470 |
| 0.75 | 0.097 | 0.180 | 0.374 | 0.489 | 0.529 |
| 1.35 | 0.099 | 0.216 | 0.562 | 0.722 | 0.663 |
| 2.30 | 0.088 | 0.213 | 0.709 | 1.018 | 0.875 |
| 4.00 | 0.089 | 0.178 | 0.862 | 1.310 | 1.043 |
| 6.00 | 0.089 | 0.214 | 1.201 | 1.542 | 1.218 |
| 8.00 | 0.094 | 0.216 | 1.426 | 1.713 | 1.317 |
| 10.00 | 0.092 | 0.194 | 1.779 | 1.942 | 1.535 |
| 12.00 | 0.092 | 0.203 | 1.873 | 1.969 | 1.656 |
| 14.00 | 0.090 | 0.198 | 2.040 | 2.146 | 1.591 |
| 16.00 | 0.093 | 0.199 | 2.342 | 2.274 | 1.517 |

U is the variance of an atom's position along one direction, for the atoms that kept to one site, with their mean position over each picosecond within 1 Å of it, and B = 8π²U is the thermal factor that diffraction would measure. Their errors are from the scatter among copies of one site, and from how far the run was off its temperature, and are doubled, since the copies don't move independently. The counts and the furthest move compare an atom's mean position in the last picosecond with that in the first, so they leave out vibration and fast turning. D is a sixth of the slope of the mean squared displacement, between a tenth and four tenths of the run. It is resolved if it's over three times its error, from resampling the atoms, and ten atoms went beyond 2 Å, or if it's over twice its error and five went beyond 6 Å. The element then diffuses if two went beyond 6 Å, and otherwise D is an upper limit. Short of that, it changes place if any atom went beyond 2 Å, and strays if over a quarter of its atoms didn't keep to one site. Otherwise it vibrates, off its site if half its atoms ended over 0.5 Å from any. The box counts as shifted if a fifth of every element went beyond 2 Å, or lay off its sites once relaxed (half, if that changed the energy by over 1.5 meV per atom). U and B are then upper limits, and only an element that went half as far again as any other gets a D.

| T (K) | Element | Atoms | Kept one site | Median from a site (Å) | U (Å²) | B (Å²) | Over 2 Å | Over 6 Å | Furthest (Å) | D (cm²/s) | Verdict |
| --- | --- | --- | --- | --- | --- | --- | --- | --- | --- | --- | --- |
| 300 | O | 27 | 27 | 0.03 | 0.0111 ± 0.0005 | 0.88 ± 0.04 | 0 | 0 | 0.2 | not resolved | vibrates |
| 300 | Fe | 45 | 45 | 0.09 | 0.0145 ± 0.0004 | 1.14 ± 0.03 | 0 | 0 | 0.1 | not resolved | vibrates |
| 300 | Co | 45 | 45 | 0.09 | 0.0153 ± 0.0005 | 1.21 ± 0.04 | 0 | 0 | 0.2 | not resolved | vibrates |
| 300 | Zn | 45 | 42 | 0.06 | 0.0208 ± 0.0019 | 1.64 ± 0.15 | 0 | 0 | 0.8 | not resolved | vibrates |
| 300 | Br | 216 | 216 | 0.09 | 0.0153 ± 0.0004 | 1.21 ± 0.03 | 0 | 0 | 0.4 | not resolved | vibrates |
| 475 | O | 27 | 27 | 0.12 | 0.0299 ± 0.0009 | 2.36 ± 0.07 | 0 | 0 | 0.4 | not resolved | vibrates |
| 475 | Fe | 45 | 45 | 0.11 | 0.0349 ± 0.0007 | 2.76 ± 0.06 | 0 | 0 | 0.3 | not resolved | vibrates |
| 475 | Co | 45 | 45 | 0.08 | 0.0312 ± 0.0007 | 2.46 ± 0.05 | 0 | 0 | 0.4 | not resolved | vibrates |
| 475 | Zn | 45 | 27 | 0.13 | 0.0476 ± 0.0016 | 3.76 ± 0.13 | 0 | 0 | 1.2 | not resolved | strays |
| 475 | Br | 216 | 216 | 0.10 | 0.0334 ± 0.0006 | 2.64 ± 0.05 | 0 | 0 | 0.5 | not resolved | vibrates |
| 650 | O | 27 | 0 | 1.27 | none | none | 27 | 0 | 5.4 | not given | box shifted |
| 650 | Fe | 45 | 0 | 1.61 | none | none | 9 | 0 | 5.3 | not given | box shifted |
| 650 | Co | 45 | 0 | 1.81 | none | none | 0 | 0 | 1.2 | not given | box shifted |
| 650 | Zn | 45 | 0 | 1.33 | none | none | 45 | 9 | 6.3 | not given | box shifted |
| 650 | Br | 216 | 0 | 1.70 | none | none | 54 | 0 | 5.5 | not given | box shifted |
| 825 | O | 27 | 0 | 1.14 | none | none | 27 | 0 | 4.2 | not given | box shifted |
| 825 | Fe | 45 | 0 | 2.48 | none | none | 27 | 0 | 3.8 | not given | box shifted |
| 825 | Co | 45 | 0 | 1.82 | none | none | 9 | 0 | 3.6 | not given | box shifted |
| 825 | Zn | 45 | 0 | 1.97 | none | none | 45 | 0 | 4.5 | not given | box shifted |
| 825 | Br | 216 | 0 | 1.49 | none | none | 108 | 0 | 4.1 | not given | box shifted |
| 1000 | O | 27 | 0 | 0.61 | none | none | 0 | 0 | 1.6 | not given | box shifted |
| 1000 | Fe | 45 | 0 | 1.86 | none | none | 19 | 0 | 2.5 | not given | box shifted |
| 1000 | Co | 45 | 0 | 1.52 | none | none | 9 | 0 | 2.5 | not given | box shifted |
| 1000 | Zn | 45 | 0 | 1.21 | none | none | 16 | 1 | 8.0 | not given | box shifted |
| 1000 | Br | 216 | 0 | 1.66 | none | none | 54 | 0 | 2.6 | not given | box shifted |

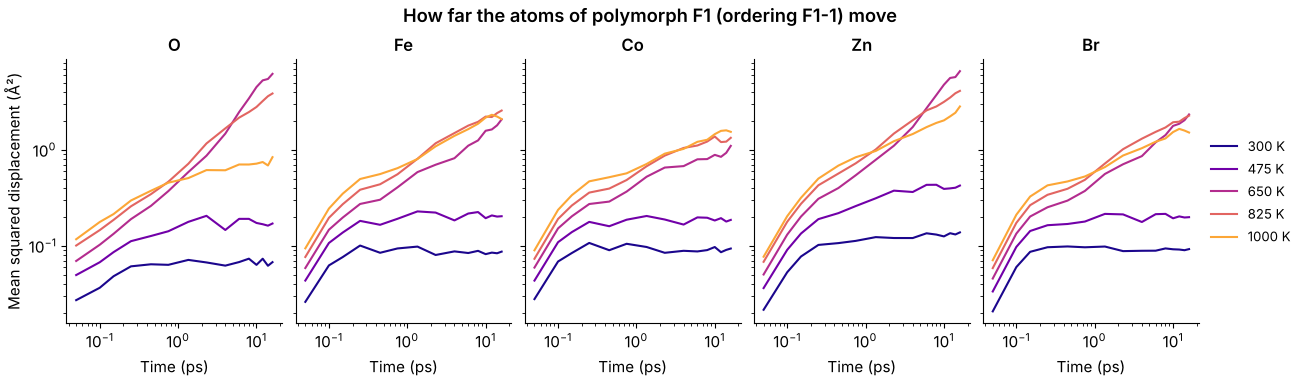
Each element's mean squared displacement against time in polymorph F1 (ordering F1-1), with no defects put in. A level line is bounded motion, such as vibration or a group's turning, and one that keeps rising is hopping, diffusion or the sliding of layers or chains.

#### Radial distributions

g(r) is the density of one element's atoms at a distance r from another's, over their mean density. It was gathered in the mean cell in steps of 0.05 Å, and is printed in steps of 0.1 Å from the first that isn't empty.

At 300 K:

| r (Å) | O–O | O–Fe | O–Co | O–Zn | O–Br | Fe–Fe | Fe–Co | Fe–Zn | Fe–Br | Co–Co | Co–Zn | Co–Br | Zn–Zn | Zn–Br | Br–Br |
| --- | --- | --- | --- | --- | --- | --- | --- | --- | --- | --- | --- | --- | --- | --- | --- |
| 1.75 | 0 | 0 | 0 | 0.19 | 0 | 0 | 0 | 0 | 0 | 0 | 0 | 0 | 0 | 0 | 0 |
| 1.85 | 0 | 2.39 | 0 | 13.82 | 0 | 0 | 0 | 0 | 0 | 0 | 0 | 0 | 0 | 0 | 0 |
| 1.95 | 0 | 15.53 | 0 | 56.94 | 0 | 0 | 0 | 0 | 0 | 0 | 0 | 0 | 0 | 0 | 0 |
| 2.05 | 0 | 8.62 | 0 | 39.84 | 0 | 0 | 0 | 0 | 0 | 0 | 0 | 0 | 0 | 0 | 0 |
| 2.15 | 0 | 0.92 | 0 | 14.49 | 0 | 0 | 0 | 0 | 0 | 0 | 0 | 0 | 0 | 0.01 | 0 |
| 2.25 | 0 | 0 | 0 | 4.24 | 0 | 0 | 0 | 0 | 0 | 0 | 0 | 0.01 | 0 | 0.90 | 0 |
| 2.35 | 0 | 0 | 0 | 1.46 | 0 | 0 | 0 | 0 | 0.10 | 0 | 0 | 0.30 | 0 | 4.23 | 0 |
| 2.45 | 0 | 0.02 | 0 | 0.34 | 0 | 0 | 0 | 0 | 2.13 | 0 | 0 | 4.53 | 0 | 4.36 | 0 |
| 2.55 | 0 | 0 | 0 | 0.24 | 0 | 0 | 0 | 0 | 8.52 | 0 | 0 | 11.16 | 0.04 | 1.44 | 0 |
| 2.65 | 0.11 | 0 | 0 | 0.17 | 0 | 0 | 0 | 0 | 9.35 | 0 | 0 | 9.01 | 0.86 | 0.47 | 0 |
| 2.75 | 2.51 | 0 | 0 | 0.13 | 0 | 0 | 0 | 0.01 | 4.27 | 0 | 0 | 3.80 | 4.39 | 0.23 | 0 |
| 2.85 | 10.01 | 0 | 0 | 0.10 | 0 | 0 | 0 | 0.13 | 1.19 | 0 | 0 | 0.87 | 5.21 | 0.16 | 0 |
| 2.95 | 9.74 | 0.07 | 0 | 0.07 | 0.01 | 0 | 0 | 0.76 | 0.34 | 0 | 0 | 0.17 | 4.36 | 0.13 | 0 |
| 3.05 | 8.40 | 0.23 | 0 | 0.21 | 0.11 | 0 | 0 | 1.86 | 0.16 | 0 | 0 | 0.01 | 5.65 | 0.15 | 0 |
| 3.15 | 13.61 | 0.55 | 0 | 0.30 | 0.52 | 0 | 0 | 2.40 | 0.05 | 0 | 0 | 0 | 11.31 | 0.18 | 0 |
| 3.25 | 19.60 | 1.14 | 0 | 0.81 | 1.19 | 0.01 | 0 | 1.65 | 0.02 | 0.01 | 0 | 0 | 14.91 | 0.26 | 0.01 |
| 3.35 | 15.79 | 1.42 | 0 | 1.36 | 1.63 | 0.05 | 0.04 | 2.19 | 0.01 | 0.04 | 0 | 0 | 12.94 | 0.36 | 0.15 |
| 3.45 | 8.98 | 1.00 | 0 | 2.45 | 2.33 | 0.61 | 0.60 | 3.22 | 0.01 | 0.60 | 0 | 0 | 9.35 | 0.53 | 0.97 |
| 3.55 | 7.78 | 0.38 | 0 | 3.74 | 3.11 | 2.70 | 2.54 | 3.62 | 0.02 | 3.88 | 0 | 0 | 7.33 | 0.53 | 3.12 |
| 3.65 | 5.59 | 0.06 | 0 | 5.99 | 3.31 | 6.48 | 6.99 | 2.58 | 0.04 | 10.31 | 0 | 0 | 4.50 | 0.62 | 5.53 |
| 3.75 | 0.97 | 0.19 | 0 | 8.15 | 3.12 | 9.30 | 8.89 | 1.32 | 0.08 | 13.61 | 0 | 0 | 2.04 | 0.66 | 5.86 |
| 3.85 | 0.11 | 0.53 | 0 | 6.87 | 2.36 | 5.84 | 5.94 | 0.86 | 0.12 | 9.07 | 0 | 0 | 0.95 | 0.68 | 4.37 |
| 3.95 | 0 | 1.04 | 0 | 4.95 | 1.25 | 2.16 | 2.23 | 0.80 | 0.18 | 3.39 | 0 | 0 | 0.64 | 0.75 | 2.69 |
| 4.05 | 0 | 1.62 | 0 | 2.96 | 0.53 | 0.47 | 0.42 | 0.67 | 0.22 | 0.57 | 0 | 0 | 0.68 | 0.68 | 1.55 |
| 4.15 | 0 | 1.57 | 0 | 2.89 | 0.33 | 0.07 | 0.04 | 0.68 | 0.21 | 0.03 | 0 | 0.05 | 0.99 | 0.72 | 0.83 |
| 4.25 | 0 | 0.92 | 0 | 2.76 | 0.23 | 0 | 0 | 0.87 | 0.36 | 0.01 | 0 | 0.21 | 0.87 | 0.69 | 0.36 |
| 4.35 | 0 | 0.39 | 0 | 1.86 | 0.13 | 0 | 0 | 1.15 | 0.88 | 0 | 0 | 0.82 | 0.59 | 0.86 | 0.15 |
| 4.45 | 0 | 0.16 | 0 | 0.98 | 0.08 | 0 | 0 | 1.02 | 1.82 | 0 | 0 | 2.00 | 0.33 | 0.94 | 0.09 |
| 4.55 | 0 | 0.17 | 0 | 0.64 | 0.03 | 0 | 0 | 1.16 | 2.36 | 0 | 0 | 2.76 | 0.17 | 0.84 | 0.09 |
| 4.65 | 0 | 1.25 | 0 | 0.87 | 0 | 0 | 0 | 0.69 | 1.99 | 0 | 0 | 2.43 | 0.04 | 0.77 | 0.08 |
| 4.75 | 0 | 1.85 | 0 | 1.79 | 0 | 0 | 0 | 0.38 | 1.19 | 0 | 0 | 1.31 | 0.03 | 0.67 | 0.08 |
| 4.85 | 0 | 1.29 | 0 | 3.09 | 0.02 | 0 | 0 | 0.20 | 0.65 | 0 | 0 | 0.63 | 0.03 | 0.79 | 0.08 |
| 4.95 | 0.02 | 0.38 | 0 | 4.27 | 0.05 | 0 | 0 | 0.09 | 0.61 | 0 | 0 | 0.58 | 0.13 | 0.93 | 0.19 |
| 5.05 | 0.45 | 0.53 | 0 | 4.84 | 0.10 | 0 | 0 | 0.16 | 0.73 | 0 | 0 | 0.92 | 0.40 | 0.92 | 0.54 |
| 5.15 | 1.28 | 0.90 | 0 | 5.50 | 0.22 | 0 | 0 | 0.26 | 0.93 | 0 | 0 | 1.19 | 1.16 | 0.90 | 1.06 |
| 5.25 | 2.48 | 1.02 | 0 | 5.10 | 0.33 | 0 | 0 | 0.37 | 0.95 | 0 | 0 | 1.15 | 2.58 | 1.00 | 1.30 |
| 5.35 | 3.45 | 0.80 | 0 | 3.90 | 0.51 | 0 | 0 | 0.28 | 0.87 | 0 | 0 | 0.87 | 4.59 | 1.24 | 1.12 |
| 5.45 | 4.43 | 0.33 | 0 | 2.60 | 0.81 | 0 | 0 | 0.17 | 0.61 | 0 | 0 | 0.53 | 5.60 | 1.33 | 0.81 |
| 5.55 | 4.87 | 0.12 | 0 | 2.56 | 1.03 | 0 | 0 | 0.31 | 0.45 | 0 | 0.02 | 0.35 | 5.94 | 1.19 | 0.57 |
| 5.65 | 4.99 | 0.05 | 0 | 2.26 | 1.27 | 0 | 0.01 | 0.52 | 0.73 | 0.01 | 0.04 | 0.73 | 5.14 | 0.96 | 0.34 |
| 5.75 | 4.41 | 0.03 | 0 | 1.73 | 1.36 | 0 | 0.02 | 0.61 | 1.80 | 0.02 | 0.10 | 2.05 | 3.74 | 0.78 | 0.22 |
| 5.85 | 3.56 | 0.01 | 0 | 1.17 | 1.37 | 0 | 0.07 | 0.54 | 2.95 | 0.07 | 0.14 | 3.37 | 3.02 | 0.68 | 0.18 |
| 5.95 | 2.37 | 0 | 0 | 0.81 | 1.26 | 0.02 | 0.15 | 0.43 | 3.04 | 0.09 | 0.22 | 3.50 | 1.92 | 0.67 | 0.24 |

At 475 K:

| r (Å) | O–O | O–Fe | O–Co | O–Zn | O–Br | Fe–Fe | Fe–Co | Fe–Zn | Fe–Br | Co–Co | Co–Zn | Co–Br | Zn–Zn | Zn–Br | Br–Br |
| --- | --- | --- | --- | --- | --- | --- | --- | --- | --- | --- | --- | --- | --- | --- | --- |
| 1.75 | 0 | 0.12 | 0 | 1.04 | 0 | 0 | 0 | 0 | 0 | 0 | 0 | 0 | 0 | 0 | 0 |
| 1.85 | 0 | 3.67 | 0 | 21.37 | 0 | 0 | 0 | 0 | 0 | 0 | 0 | 0 | 0 | 0 | 0 |
| 1.95 | 0 | 14.20 | 0 | 49.87 | 0 | 0 | 0 | 0 | 0 | 0 | 0 | 0 | 0 | 0 | 0 |
| 2.05 | 0 | 8.13 | 0 | 33.64 | 0 | 0 | 0 | 0 | 0 | 0 | 0 | 0 | 0 | 0 | 0 |
| 2.15 | 0 | 1.49 | 0 | 15.79 | 0 | 0 | 0 | 0 | 0 | 0 | 0 | 0 | 0 | 0.05 | 0 |
| 2.25 | 0 | 0.29 | 0 | 5.44 | 0 | 0 | 0 | 0 | 0.02 | 0 | 0 | 0.04 | 0 | 1.14 | 0 |
| 2.35 | 0 | 0 | 0 | 2.57 | 0 | 0 | 0 | 0 | 0.45 | 0 | 0 | 1.10 | 0 | 3.95 | 0 |
| 2.45 | 0 | 0 | 0 | 0.80 | 0 | 0 | 0 | 0 | 3.29 | 0 | 0 | 5.44 | 0 | 3.88 | 0 |
| 2.55 | 0.06 | 0.02 | 0 | 0.49 | 0 | 0 | 0 | 0 | 7.31 | 0 | 0 | 9.06 | 0.33 | 1.80 | 0 |
| 2.65 | 0.46 | 0.02 | 0 | 0.32 | 0 | 0 | 0 | 0.01 | 7.41 | 0 | 0 | 7.61 | 1.42 | 0.64 | 0 |
| 2.75 | 2.39 | 0.05 | 0 | 0.27 | 0 | 0 | 0 | 0.08 | 4.44 | 0 | 0 | 4.13 | 3.56 | 0.32 | 0 |
| 2.85 | 7.87 | 0.04 | 0 | 0.19 | 0 | 0 | 0 | 0.40 | 1.90 | 0 | 0 | 1.70 | 4.47 | 0.20 | 0 |
| 2.95 | 10.37 | 0.19 | 0 | 0.31 | 0.02 | 0 | 0 | 0.92 | 0.82 | 0 | 0 | 0.69 | 5.02 | 0.16 | 0 |
| 3.05 | 10.73 | 0.46 | 0 | 0.35 | 0.17 | 0 | 0 | 1.72 | 0.34 | 0 | 0 | 0.22 | 7.16 | 0.16 | 0 |
| 3.15 | 13.68 | 0.54 | 0 | 0.51 | 0.53 | 0.01 | 0 | 2.14 | 0.15 | 0 | 0 | 0.08 | 10.99 | 0.19 | 0.01 |
| 3.25 | 15.29 | 0.90 | 0 | 1.07 | 1.08 | 0.08 | 0.01 | 2.06 | 0.08 | 0.04 | 0 | 0.01 | 13.06 | 0.25 | 0.08 |
| 3.35 | 14.40 | 1.24 | 0 | 1.48 | 1.70 | 0.31 | 0.31 | 2.28 | 0.04 | 0.54 | 0 | 0.01 | 11.42 | 0.36 | 0.42 |
| 3.45 | 11.35 | 0.88 | 0 | 2.50 | 2.29 | 1.17 | 1.01 | 2.69 | 0.04 | 1.56 | 0 | 0 | 9.13 | 0.42 | 1.41 |
| 3.55 | 8.00 | 0.45 | 0 | 3.89 | 2.85 | 2.88 | 2.94 | 3.16 | 0.03 | 4.16 | 0 | 0 | 6.77 | 0.54 | 3.16 |
| 3.65 | 6.53 | 0.35 | 0 | 6.04 | 3.14 | 5.08 | 5.52 | 2.47 | 0.05 | 8.21 | 0 | 0 | 4.72 | 0.61 | 4.52 |
| 3.75 | 2.17 | 0.26 | 0 | 6.48 | 3.16 | 7.13 | 7.03 | 1.54 | 0.09 | 10.46 | 0 | 0 | 2.95 | 0.68 | 4.91 |
| 3.85 | 0.33 | 0.48 | 0 | 6.13 | 2.34 | 5.55 | 5.60 | 1.12 | 0.12 | 8.71 | 0 | 0 | 1.66 | 0.71 | 4.11 |
| 3.95 | 0.13 | 0.90 | 0 | 5.21 | 1.49 | 3.63 | 3.36 | 0.83 | 0.17 | 4.99 | 0 | 0 | 1.21 | 0.68 | 2.93 |
| 4.05 | 0 | 1.24 | 0 | 3.97 | 0.84 | 1.41 | 1.40 | 0.68 | 0.22 | 2.11 | 0 | 0.03 | 0.91 | 0.70 | 1.92 |
| 4.15 | 0 | 1.21 | 0 | 3.19 | 0.39 | 0.47 | 0.53 | 0.68 | 0.32 | 0.74 | 0 | 0.13 | 0.75 | 0.70 | 1.14 |
| 4.25 | 0 | 1.08 | 0 | 2.49 | 0.21 | 0.07 | 0.08 | 0.78 | 0.55 | 0.15 | 0 | 0.39 | 0.65 | 0.73 | 0.61 |
| 4.35 | 0 | 0.62 | 0 | 1.93 | 0.13 | 0.01 | 0.02 | 0.82 | 0.95 | 0.01 | 0 | 0.94 | 0.72 | 0.82 | 0.35 |
| 4.45 | 0 | 0.44 | 0 | 1.46 | 0.06 | 0 | 0 | 0.95 | 1.46 | 0 | 0 | 1.63 | 0.58 | 0.85 | 0.19 |
| 4.55 | 0 | 0.32 | 0 | 0.99 | 0.03 | 0 | 0 | 0.99 | 1.83 | 0 | 0 | 2.12 | 0.39 | 0.85 | 0.13 |
| 4.65 | 0 | 0.98 | 0 | 1.09 | 0.01 | 0 | 0 | 0.77 | 1.76 | 0 | 0 | 2.12 | 0.30 | 0.81 | 0.09 |
| 4.75 | 0 | 1.54 | 0 | 1.94 | 0.02 | 0 | 0 | 0.59 | 1.44 | 0 | 0 | 1.64 | 0.18 | 0.74 | 0.10 |
| 4.85 | 0 | 1.34 | 0 | 2.96 | 0.03 | 0 | 0 | 0.41 | 1.05 | 0 | 0 | 1.06 | 0.16 | 0.82 | 0.14 |
| 4.95 | 0.05 | 0.71 | 0 | 3.89 | 0.05 | 0 | 0 | 0.28 | 0.78 | 0 | 0 | 0.84 | 0.38 | 0.83 | 0.30 |
| 5.05 | 0.36 | 0.50 | 0 | 4.54 | 0.12 | 0 | 0 | 0.30 | 0.76 | 0 | 0 | 0.82 | 0.79 | 0.89 | 0.58 |
| 5.15 | 1.33 | 0.68 | 0 | 4.71 | 0.16 | 0 | 0 | 0.28 | 0.79 | 0 | 0 | 0.91 | 1.70 | 0.88 | 0.89 |
| 5.25 | 2.26 | 0.84 | 0 | 4.48 | 0.29 | 0 | 0 | 0.35 | 0.78 | 0 | 0 | 0.91 | 2.48 | 1.05 | 1.02 |
| 5.35 | 3.14 | 0.74 | 0 | 4.01 | 0.50 | 0 | 0 | 0.23 | 0.79 | 0 | 0.01 | 0.85 | 3.85 | 1.16 | 0.96 |
| 5.45 | 4.12 | 0.56 | 0 | 3.14 | 0.69 | 0 | 0 | 0.29 | 0.71 | 0 | 0.01 | 0.69 | 4.61 | 1.20 | 0.81 |
| 5.55 | 4.71 | 0.36 | 0 | 2.68 | 0.95 | 0 | 0.01 | 0.37 | 0.71 | 0 | 0.03 | 0.72 | 4.97 | 1.17 | 0.61 |
| 5.65 | 4.53 | 0.18 | 0 | 2.29 | 1.16 | 0 | 0.02 | 0.47 | 1.01 | 0.02 | 0.04 | 1.10 | 4.65 | 1.02 | 0.45 |
| 5.75 | 4.54 | 0.04 | 0 | 1.99 | 1.37 | 0 | 0.05 | 0.55 | 1.67 | 0.06 | 0.08 | 1.86 | 3.58 | 0.86 | 0.33 |
| 5.85 | 3.56 | 0.02 | 0 | 1.37 | 1.38 | 0.02 | 0.08 | 0.46 | 2.24 | 0.16 | 0.14 | 2.64 | 3.24 | 0.79 | 0.31 |
| 5.95 | 2.91 | 0.04 | 0 | 0.96 | 1.38 | 0.07 | 0.17 | 0.41 | 2.53 | 0.16 | 0.13 | 2.81 | 2.56 | 0.73 | 0.34 |

At 650 K:

| r (Å) | O–O | O–Fe | O–Co | O–Zn | O–Br | Fe–Fe | Fe–Co | Fe–Zn | Fe–Br | Co–Co | Co–Zn | Co–Br | Zn–Zn | Zn–Br | Br–Br |
| --- | --- | --- | --- | --- | --- | --- | --- | --- | --- | --- | --- | --- | --- | --- | --- |
| 1.75 | 0 | 0.39 | 0 | 2.53 | 0 | 0 | 0 | 0 | 0 | 0 | 0 | 0 | 0 | 0 | 0 |
| 1.85 | 0 | 5.73 | 0 | 27.09 | 0 | 0 | 0 | 0 | 0 | 0 | 0 | 0 | 0 | 0 | 0 |
| 1.95 | 0 | 14.05 | 0 | 47.33 | 0 | 0 | 0 | 0 | 0 | 0 | 0 | 0 | 0 | 0 | 0 |
| 2.05 | 0 | 6.86 | 0 | 29.55 | 0 | 0 | 0 | 0 | 0 | 0 | 0 | 0 | 0 | 0 | 0 |
| 2.15 | 0 | 1.75 | 0 | 12.77 | 0 | 0 | 0 | 0 | 0 | 0 | 0 | 0 | 0 | 0.12 | 0 |
| 2.25 | 0 | 0.20 | 0 | 4.73 | 0 | 0 | 0 | 0 | 0.04 | 0 | 0 | 0.13 | 0 | 1.33 | 0 |
| 2.35 | 0 | 0.11 | 0 | 2.22 | 0 | 0 | 0 | 0 | 0.80 | 0 | 0 | 1.76 | 0 | 3.59 | 0 |
| 2.45 | 0 | 0.12 | 0 | 1.38 | 0 | 0 | 0 | 0.01 | 3.69 | 0 | 0 | 5.58 | 0.02 | 3.78 | 0 |
| 2.55 | 0 | 0.11 | 0 | 0.80 | 0 | 0 | 0 | 0.01 | 6.93 | 0 | 0 | 8.14 | 0.38 | 2.03 | 0 |
| 2.65 | 0.76 | 0.07 | 0 | 0.49 | 0 | 0 | 0 | 0.14 | 6.48 | 0 | 0 | 6.81 | 1.41 | 0.84 | 0 |
| 2.75 | 3.03 | 0.21 | 0 | 0.59 | 0 | 0 | 0 | 0.45 | 4.26 | 0 | 0 | 4.16 | 3.10 | 0.37 | 0 |
| 2.85 | 6.42 | 0.23 | 0 | 0.62 | 0 | 0 | 0 | 0.57 | 2.17 | 0 | 0 | 2.07 | 4.32 | 0.25 | 0 |
| 2.95 | 9.31 | 0.30 | 0 | 0.57 | 0.03 | 0 | 0 | 1.10 | 0.99 | 0 | 0 | 0.93 | 5.52 | 0.16 | 0 |
| 3.05 | 12.42 | 0.48 | 0 | 0.57 | 0.15 | 0.02 | 0 | 1.75 | 0.49 | 0.02 | 0 | 0.45 | 7.44 | 0.19 | 0 |
| 3.15 | 14.23 | 0.60 | 0 | 0.72 | 0.47 | 0.02 | 0.01 | 2.12 | 0.24 | 0.07 | 0 | 0.17 | 10.22 | 0.21 | 0.03 |
| 3.25 | 14.35 | 0.88 | 0 | 1.30 | 0.97 | 0.13 | 0.09 | 2.41 | 0.12 | 0.25 | 0 | 0.07 | 11.03 | 0.26 | 0.16 |
| 3.35 | 13.06 | 0.74 | 0 | 2.11 | 1.66 | 0.51 | 0.49 | 2.45 | 0.09 | 0.86 | 0 | 0.03 | 10.82 | 0.30 | 0.66 |
| 3.45 | 11.91 | 0.64 | 0 | 3.14 | 2.34 | 1.33 | 1.38 | 2.50 | 0.08 | 2.16 | 0 | 0.02 | 9.04 | 0.41 | 1.64 |
| 3.55 | 9.49 | 0.66 | 0 | 4.21 | 2.86 | 2.94 | 2.97 | 2.42 | 0.09 | 4.18 | 0 | 0.01 | 6.46 | 0.48 | 3.00 |
| 3.65 | 5.55 | 0.31 | 0 | 5.17 | 3.27 | 4.86 | 5.10 | 1.94 | 0.09 | 7.57 | 0 | 0 | 4.08 | 0.61 | 4.14 |
| 3.75 | 2.88 | 0.32 | 0 | 5.82 | 3.04 | 5.97 | 5.87 | 1.46 | 0.11 | 8.16 | 0 | 0 | 3.74 | 0.65 | 4.43 |
| 3.85 | 1.03 | 0.49 | 0 | 5.95 | 2.35 | 5.39 | 5.21 | 0.96 | 0.14 | 7.85 | 0 | 0.01 | 2.18 | 0.67 | 3.84 |
| 3.95 | 0.21 | 0.79 | 0 | 5.30 | 1.52 | 3.82 | 3.82 | 0.88 | 0.18 | 5.89 | 0 | 0.02 | 1.37 | 0.69 | 2.82 |
| 4.05 | 0.05 | 0.77 | 0 | 4.41 | 0.92 | 2.01 | 2.00 | 0.72 | 0.26 | 3.13 | 0 | 0.10 | 1.45 | 0.70 | 1.96 |
| 4.15 | 0 | 0.93 | 0 | 3.92 | 0.48 | 0.75 | 0.72 | 0.79 | 0.33 | 1.22 | 0 | 0.24 | 1.03 | 0.69 | 1.26 |
| 4.25 | 0 | 0.88 | 0 | 2.59 | 0.24 | 0.24 | 0.27 | 0.80 | 0.62 | 0.53 | 0 | 0.53 | 0.98 | 0.75 | 0.79 |
| 4.35 | 0 | 0.74 | 0 | 1.89 | 0.15 | 0.07 | 0.11 | 0.91 | 1.03 | 0.09 | 0 | 1.00 | 1.01 | 0.80 | 0.49 |
| 4.45 | 0 | 0.62 | 0 | 1.69 | 0.07 | 0.02 | 0 | 0.78 | 1.39 | 0.03 | 0 | 1.52 | 0.73 | 0.78 | 0.34 |
| 4.55 | 0 | 0.71 | 0 | 1.26 | 0.05 | 0 | 0 | 0.72 | 1.70 | 0.01 | 0 | 1.91 | 0.61 | 0.83 | 0.25 |
| 4.65 | 0 | 0.96 | 0 | 1.62 | 0.03 | 0 | 0 | 0.70 | 1.73 | 0.01 | 0 | 2.06 | 0.64 | 0.78 | 0.21 |
| 4.75 | 0 | 1.31 | 0 | 1.91 | 0.02 | 0 | 0 | 0.61 | 1.44 | 0 | 0 | 1.77 | 0.68 | 0.80 | 0.20 |
| 4.85 | 0.12 | 1.29 | 0 | 2.78 | 0.03 | 0 | 0 | 0.60 | 1.10 | 0 | 0 | 1.23 | 0.82 | 0.78 | 0.25 |
| 4.95 | 0.27 | 0.94 | 0 | 3.37 | 0.05 | 0 | 0 | 0.48 | 0.87 | 0 | 0 | 0.85 | 1.23 | 0.83 | 0.40 |
| 5.05 | 0.48 | 0.61 | 0 | 3.84 | 0.08 | 0 | 0 | 0.38 | 0.67 | 0 | 0 | 0.54 | 1.62 | 0.91 | 0.62 |
| 5.15 | 0.95 | 0.54 | 0 | 4.32 | 0.13 | 0 | 0 | 0.41 | 0.60 | 0 | 0 | 0.41 | 1.92 | 1.00 | 0.82 |
| 5.25 | 2.58 | 0.51 | 0 | 3.86 | 0.28 | 0 | 0 | 0.39 | 0.55 | 0 | 0.01 | 0.35 | 2.51 | 1.04 | 0.85 |
| 5.35 | 2.89 | 0.60 | 0 | 3.75 | 0.43 | 0 | 0 | 0.37 | 0.58 | 0 | 0 | 0.37 | 2.96 | 1.10 | 0.76 |
| 5.45 | 3.67 | 0.56 | 0 | 3.35 | 0.66 | 0.02 | 0 | 0.37 | 0.60 | 0 | 0.01 | 0.53 | 3.43 | 1.13 | 0.67 |
| 5.55 | 4.61 | 0.47 | 0 | 2.80 | 0.91 | 0 | 0 | 0.39 | 0.79 | 0 | 0.02 | 0.81 | 3.51 | 1.14 | 0.53 |
| 5.65 | 4.37 | 0.36 | 0 | 2.27 | 1.12 | 0 | 0.01 | 0.45 | 1.17 | 0 | 0.03 | 1.38 | 3.54 | 1.01 | 0.45 |
| 5.75 | 4.36 | 0.24 | 0 | 1.95 | 1.37 | 0.03 | 0.01 | 0.49 | 1.74 | 0.01 | 0.07 | 2.16 | 3.34 | 0.94 | 0.39 |
| 5.85 | 3.60 | 0.19 | 0 | 1.72 | 1.45 | 0.07 | 0.04 | 0.43 | 2.33 | 0.07 | 0.11 | 2.65 | 2.88 | 0.83 | 0.40 |
| 5.95 | 3.17 | 0.15 | 0 | 1.40 | 1.48 | 0.15 | 0.05 | 0.40 | 2.47 | 0.11 | 0.16 | 3.01 | 2.81 | 0.78 | 0.48 |

At 825 K:

| r (Å) | O–O | O–Fe | O–Co | O–Zn | O–Br | Fe–Fe | Fe–Co | Fe–Zn | Fe–Br | Co–Co | Co–Zn | Co–Br | Zn–Zn | Zn–Br | Br–Br |
| --- | --- | --- | --- | --- | --- | --- | --- | --- | --- | --- | --- | --- | --- | --- | --- |
| 1.65 | 0 | 0 | 0 | 0.05 | 0 | 0 | 0 | 0 | 0 | 0 | 0 | 0 | 0 | 0 | 0 |
| 1.75 | 0 | 0.73 | 0 | 4.53 | 0 | 0 | 0 | 0 | 0 | 0 | 0 | 0 | 0 | 0 | 0 |
| 1.85 | 0 | 6.29 | 0 | 29.01 | 0 | 0 | 0 | 0 | 0 | 0 | 0 | 0 | 0 | 0 | 0 |
| 1.95 | 0 | 11.35 | 0 | 41.63 | 0 | 0 | 0 | 0 | 0 | 0 | 0 | 0 | 0 | 0 | 0 |
| 2.05 | 0 | 7.18 | 0 | 29.24 | 0 | 0 | 0 | 0 | 0 | 0 | 0 | 0 | 0 | 0.01 | 0 |
| 2.15 | 0 | 2.70 | 0 | 13.33 | 0 | 0 | 0 | 0 | 0.01 | 0 | 0 | 0.01 | 0 | 0.20 | 0 |
| 2.25 | 0 | 1.03 | 0 | 6.15 | 0 | 0 | 0 | 0 | 0.19 | 0 | 0 | 0.34 | 0 | 1.60 | 0 |
| 2.35 | 0 | 0.25 | 0 | 2.86 | 0 | 0 | 0 | 0.01 | 1.40 | 0 | 0 | 2.32 | 0.05 | 3.40 | 0 |
| 2.45 | 0 | 0.27 | 0 | 1.33 | 0 | 0 | 0 | 0.03 | 4.02 | 0 | 0 | 5.75 | 0.07 | 3.30 | 0 |
| 2.55 | 0.26 | 0.12 | 0 | 0.74 | 0 | 0 | 0 | 0.05 | 5.96 | 0 | 0 | 7.13 | 0.65 | 2.02 | 0 |
| 2.65 | 0.83 | 0.14 | 0 | 0.71 | 0 | 0 | 0 | 0.11 | 5.76 | 0 | 0 | 6.18 | 1.50 | 0.98 | 0 |
| 2.75 | 3.06 | 0.17 | 0 | 0.77 | 0 | 0 | 0 | 0.43 | 3.88 | 0 | 0 | 4.05 | 2.83 | 0.55 | 0 |
| 2.85 | 6.62 | 0.26 | 0 | 0.70 | 0.01 | 0 | 0 | 0.69 | 2.31 | 0.02 | 0 | 2.41 | 4.09 | 0.36 | 0 |
| 2.95 | 10.80 | 0.26 | 0 | 0.63 | 0.06 | 0 | 0 | 1.45 | 1.36 | 0.02 | 0 | 1.28 | 6.12 | 0.28 | 0 |
| 3.05 | 11.72 | 0.57 | 0 | 0.93 | 0.22 | 0.03 | 0.01 | 1.82 | 0.76 | 0.03 | 0 | 0.62 | 7.27 | 0.22 | 0.01 |
| 3.15 | 11.81 | 0.48 | 0 | 0.97 | 0.60 | 0.14 | 0.14 | 2.14 | 0.43 | 0.11 | 0 | 0.33 | 9.61 | 0.27 | 0.08 |
| 3.25 | 13.49 | 0.66 | 0 | 1.51 | 0.99 | 0.33 | 0.24 | 2.26 | 0.30 | 0.50 | 0 | 0.19 | 10.20 | 0.22 | 0.30 |
| 3.35 | 13.94 | 0.71 | 0 | 2.21 | 1.60 | 0.70 | 0.83 | 2.35 | 0.16 | 1.16 | 0 | 0.08 | 10.13 | 0.34 | 0.84 |
| 3.45 | 11.50 | 0.69 | 0 | 3.15 | 2.36 | 1.58 | 1.58 | 2.19 | 0.11 | 2.12 | 0 | 0.04 | 8.55 | 0.38 | 1.71 |
| 3.55 | 7.97 | 0.61 | 0 | 3.94 | 2.55 | 2.76 | 2.72 | 2.26 | 0.12 | 4.30 | 0 | 0.03 | 6.86 | 0.46 | 2.81 |
| 3.65 | 6.68 | 0.36 | 0 | 5.11 | 2.99 | 4.44 | 4.23 | 1.96 | 0.10 | 6.40 | 0 | 0.01 | 5.15 | 0.58 | 3.63 |
| 3.75 | 4.36 | 0.44 | 0 | 5.43 | 2.84 | 4.81 | 4.92 | 1.46 | 0.12 | 7.60 | 0 | 0.01 | 3.52 | 0.56 | 3.84 |
| 3.85 | 1.91 | 0.52 | 0 | 5.48 | 2.42 | 4.65 | 4.92 | 1.13 | 0.14 | 7.14 | 0 | 0.03 | 2.51 | 0.65 | 3.56 |
| 3.95 | 0.76 | 0.67 | 0 | 5.30 | 1.67 | 3.55 | 3.81 | 0.88 | 0.21 | 6.04 | 0 | 0.05 | 1.98 | 0.67 | 2.78 |
| 4.05 | 0.23 | 0.79 | 0 | 4.52 | 1.07 | 2.64 | 2.50 | 0.86 | 0.30 | 3.68 | 0 | 0.14 | 1.53 | 0.74 | 2.14 |
| 4.15 | 0.07 | 0.80 | 0 | 3.85 | 0.69 | 1.68 | 1.41 | 0.78 | 0.44 | 1.99 | 0 | 0.29 | 1.55 | 0.74 | 1.50 |
| 4.25 | 0.02 | 0.69 | 0 | 2.70 | 0.35 | 0.67 | 0.64 | 0.76 | 0.69 | 0.91 | 0 | 0.53 | 1.03 | 0.74 | 1.03 |
| 4.35 | 0.02 | 0.69 | 0 | 2.50 | 0.21 | 0.24 | 0.29 | 0.85 | 0.93 | 0.35 | 0 | 0.95 | 0.90 | 0.78 | 0.70 |
| 4.45 | 0.02 | 0.68 | 0 | 1.99 | 0.12 | 0.11 | 0.10 | 0.82 | 1.26 | 0.18 | 0 | 1.36 | 0.74 | 0.78 | 0.48 |
| 4.55 | 0 | 0.85 | 0 | 1.83 | 0.07 | 0.03 | 0.03 | 0.71 | 1.38 | 0.04 | 0 | 1.66 | 0.73 | 0.78 | 0.33 |
| 4.65 | 0.02 | 0.95 | 0 | 1.74 | 0.05 | 0.01 | 0.01 | 0.71 | 1.48 | 0.01 | 0 | 1.71 | 0.89 | 0.77 | 0.29 |
| 4.75 | 0.04 | 1.25 | 0 | 2.07 | 0.04 | 0 | 0.01 | 0.64 | 1.40 | 0.01 | 0 | 1.56 | 0.91 | 0.77 | 0.27 |
| 4.85 | 0.16 | 1.26 | 0 | 2.69 | 0.04 | 0 | 0 | 0.55 | 1.12 | 0 | 0 | 1.28 | 1.18 | 0.80 | 0.31 |
| 4.95 | 0.41 | 1.03 | 0 | 3.24 | 0.06 | 0 | 0 | 0.47 | 0.98 | 0 | 0 | 1.02 | 1.19 | 0.81 | 0.42 |
| 5.05 | 0.89 | 0.84 | 0 | 3.61 | 0.11 | 0 | 0 | 0.46 | 0.79 | 0 | 0 | 0.73 | 1.57 | 0.87 | 0.59 |
| 5.15 | 1.10 | 0.54 | 0 | 4.07 | 0.18 | 0.02 | 0 | 0.43 | 0.67 | 0 | 0 | 0.67 | 1.82 | 0.97 | 0.70 |
| 5.25 | 1.96 | 0.51 | 0 | 3.75 | 0.28 | 0 | 0 | 0.43 | 0.64 | 0 | 0 | 0.59 | 2.42 | 1.11 | 0.75 |
| 5.35 | 2.85 | 0.59 | 0 | 3.57 | 0.44 | 0 | 0 | 0.38 | 0.63 | 0.01 | 0.01 | 0.65 | 2.71 | 1.12 | 0.71 |
| 5.45 | 3.53 | 0.58 | 0 | 3.07 | 0.62 | 0.01 | 0 | 0.47 | 0.75 | 0.01 | 0.01 | 0.76 | 3.16 | 1.15 | 0.65 |
| 5.55 | 4.11 | 0.39 | 0 | 2.90 | 0.81 | 0.02 | 0.01 | 0.40 | 0.97 | 0.03 | 0.02 | 0.96 | 3.33 | 1.09 | 0.57 |
| 5.65 | 4.48 | 0.35 | 0 | 2.40 | 1.09 | 0.04 | 0.02 | 0.45 | 1.23 | 0.02 | 0.02 | 1.33 | 3.46 | 1.02 | 0.51 |
| 5.75 | 4.18 | 0.33 | 0 | 2.21 | 1.22 | 0.09 | 0.04 | 0.44 | 1.58 | 0.08 | 0.08 | 1.80 | 3.34 | 0.91 | 0.45 |
| 5.85 | 3.78 | 0.29 | 0 | 1.79 | 1.35 | 0.14 | 0.08 | 0.45 | 1.92 | 0.13 | 0.10 | 2.28 | 3.24 | 0.82 | 0.47 |
| 5.95 | 2.83 | 0.22 | 0 | 1.75 | 1.41 | 0.36 | 0.12 | 0.43 | 2.10 | 0.34 | 0.15 | 2.47 | 2.99 | 0.78 | 0.55 |

At 1000 K:

| r (Å) | O–O | O–Fe | O–Co | O–Zn | O–Br | Fe–Fe | Fe–Co | Fe–Zn | Fe–Br | Co–Co | Co–Zn | Co–Br | Zn–Zn | Zn–Br | Br–Br |
| --- | --- | --- | --- | --- | --- | --- | --- | --- | --- | --- | --- | --- | --- | --- | --- |
| 1.65 | 0 | 0.09 | 0 | 0.09 | 0 | 0 | 0 | 0 | 0 | 0 | 0 | 0 | 0 | 0 | 0 |
| 1.75 | 0 | 2.57 | 0 | 6.04 | 0 | 0 | 0 | 0 | 0 | 0 | 0 | 0 | 0 | 0 | 0 |
| 1.85 | 0 | 9.54 | 0 | 31.65 | 0 | 0 | 0 | 0 | 0 | 0 | 0 | 0 | 0 | 0 | 0 |
| 1.95 | 0 | 11.32 | 0 | 38.66 | 0 | 0 | 0 | 0 | 0 | 0 | 0 | 0 | 0 | 0 | 0 |
| 2.05 | 0 | 6.83 | 0 | 25.11 | 0 | 0 | 0 | 0 | 0 | 0 | 0 | 0 | 0 | 0 | 0 |
| 2.15 | 0 | 2.30 | 0 | 11.17 | 0 | 0 | 0 | 0 | 0.02 | 0 | 0 | 0.05 | 0 | 0.32 | 0 |
| 2.25 | 0 | 1.02 | 0 | 4.57 | 0 | 0 | 0 | 0 | 0.33 | 0 | 0 | 0.67 | 0 | 1.54 | 0 |
| 2.35 | 0 | 0.68 | 0 | 1.91 | 0 | 0 | 0 | 0 | 1.84 | 0 | 0 | 2.86 | 0 | 3.34 | 0 |
| 2.45 | 0.21 | 0.36 | 0 | 1.39 | 0 | 0 | 0 | 0.05 | 4.38 | 0 | 0 | 5.60 | 0.03 | 3.28 | 0 |
| 2.55 | 0.39 | 0.24 | 0 | 0.73 | 0 | 0 | 0 | 0.14 | 5.31 | 0 | 0 | 6.55 | 0.59 | 2.20 | 0 |
| 2.65 | 1.20 | 0.15 | 0 | 0.60 | 0 | 0 | 0 | 0.39 | 4.88 | 0 | 0 | 5.37 | 1.20 | 1.28 | 0 |
| 2.75 | 3.66 | 0.34 | 0 | 0.47 | 0 | 0 | 0 | 0.82 | 3.47 | 0 | 0 | 3.66 | 2.81 | 0.71 | 0 |
| 2.85 | 5.99 | 0.20 | 0 | 0.58 | 0.02 | 0 | 0 | 1.08 | 2.24 | 0.02 | 0 | 2.19 | 3.56 | 0.39 | 0 |
| 2.95 | 8.64 | 0.24 | 0 | 0.82 | 0.08 | 0.04 | 0.04 | 1.57 | 1.35 | 0.04 | 0.01 | 1.48 | 5.82 | 0.34 | 0.01 |
| 3.05 | 10.17 | 0.26 | 0 | 1.03 | 0.30 | 0.06 | 0.09 | 2.03 | 0.88 | 0.13 | 0.01 | 0.89 | 6.85 | 0.28 | 0.05 |
| 3.15 | 12.29 | 0.38 | 0 | 1.12 | 0.55 | 0.26 | 0.15 | 2.33 | 0.61 | 0.15 | 0 | 0.59 | 8.09 | 0.24 | 0.14 |
| 3.25 | 13.66 | 0.33 | 0 | 2.00 | 1.24 | 0.61 | 0.53 | 2.52 | 0.36 | 0.54 | 0 | 0.34 | 8.24 | 0.29 | 0.40 |
| 3.35 | 13.10 | 0.42 | 0 | 2.33 | 1.67 | 1.02 | 1.03 | 2.50 | 0.30 | 1.38 | 0.02 | 0.18 | 8.04 | 0.27 | 0.99 |
| 3.45 | 11.70 | 0.37 | 0 | 3.25 | 2.20 | 1.69 | 1.67 | 2.14 | 0.19 | 2.54 | 0.02 | 0.13 | 6.95 | 0.32 | 1.85 |
| 3.55 | 9.26 | 0.31 | 0 | 3.94 | 2.63 | 2.32 | 2.56 | 1.92 | 0.17 | 3.84 | 0.04 | 0.10 | 6.22 | 0.42 | 2.55 |
| 3.65 | 6.35 | 0.29 | 0 | 4.44 | 2.83 | 3.48 | 3.39 | 1.42 | 0.14 | 5.93 | 0.01 | 0.07 | 4.06 | 0.50 | 3.23 |
| 3.75 | 4.07 | 0.32 | 0 | 4.98 | 2.63 | 4.13 | 4.11 | 1.00 | 0.20 | 6.23 | 0.03 | 0.06 | 3.68 | 0.55 | 3.38 |
| 3.85 | 2.14 | 0.40 | 0 | 5.07 | 2.03 | 4.14 | 4.04 | 0.83 | 0.23 | 6.21 | 0.05 | 0.07 | 2.69 | 0.59 | 3.24 |
| 3.95 | 0.96 | 0.31 | 0 | 4.85 | 1.72 | 3.71 | 3.68 | 0.68 | 0.25 | 5.01 | 0.04 | 0.12 | 2.62 | 0.66 | 2.84 |
| 4.05 | 0.57 | 0.49 | 0 | 4.51 | 1.16 | 2.62 | 2.75 | 0.61 | 0.41 | 4.13 | 0.03 | 0.22 | 1.96 | 0.68 | 2.27 |
| 4.15 | 0.45 | 0.50 | 0 | 4.61 | 0.70 | 1.76 | 1.76 | 0.50 | 0.54 | 2.93 | 0.03 | 0.35 | 1.70 | 0.71 | 1.71 |
| 4.25 | 0.29 | 0.53 | 0 | 3.74 | 0.45 | 1.01 | 1.08 | 0.50 | 0.74 | 1.68 | 0.02 | 0.59 | 1.79 | 0.71 | 1.24 |
| 4.35 | 0.25 | 0.49 | 0 | 3.02 | 0.27 | 0.71 | 0.72 | 0.56 | 0.98 | 0.91 | 0.05 | 0.91 | 1.62 | 0.77 | 0.83 |
| 4.45 | 0.19 | 0.67 | 0 | 2.56 | 0.20 | 0.36 | 0.34 | 0.46 | 1.14 | 0.37 | 0.02 | 1.24 | 1.81 | 0.79 | 0.61 |
| 4.55 | 0.16 | 0.83 | 0 | 2.63 | 0.13 | 0.21 | 0.18 | 0.53 | 1.32 | 0.23 | 0.03 | 1.40 | 1.78 | 0.75 | 0.43 |
| 4.65 | 0.12 | 1.05 | 0 | 2.41 | 0.10 | 0.11 | 0.09 | 0.44 | 1.37 | 0.11 | 0.04 | 1.54 | 1.72 | 0.78 | 0.36 |
| 4.75 | 0.26 | 1.03 | 0 | 2.45 | 0.08 | 0.05 | 0.04 | 0.49 | 1.30 | 0.05 | 0.04 | 1.40 | 1.70 | 0.82 | 0.34 |
| 4.85 | 0.24 | 1.03 | 0 | 2.88 | 0.06 | 0.01 | 0.02 | 0.55 | 1.19 | 0.03 | 0.06 | 1.28 | 1.74 | 0.85 | 0.36 |
| 4.95 | 0.62 | 1.11 | 0 | 2.98 | 0.09 | 0.01 | 0 | 0.51 | 1.07 | 0.01 | 0.04 | 1.08 | 1.71 | 0.90 | 0.46 |
| 5.05 | 0.94 | 1.05 | 0 | 3.04 | 0.13 | 0.02 | 0.01 | 0.53 | 0.90 | 0 | 0.06 | 0.83 | 1.95 | 0.95 | 0.56 |
| 5.15 | 1.22 | 0.89 | 0 | 3.23 | 0.18 | 0.06 | 0 | 0.53 | 0.80 | 0.01 | 0.03 | 0.69 | 2.11 | 1.04 | 0.62 |
| 5.25 | 1.98 | 0.76 | 0 | 3.39 | 0.26 | 0.06 | 0.01 | 0.56 | 0.69 | 0.01 | 0.04 | 0.60 | 2.39 | 1.04 | 0.66 |
| 5.35 | 2.44 | 0.67 | 0 | 3.13 | 0.40 | 0.08 | 0.01 | 0.64 | 0.70 | 0.02 | 0.07 | 0.58 | 2.62 | 1.05 | 0.65 |
| 5.45 | 3.09 | 0.47 | 0 | 2.67 | 0.58 | 0.08 | 0.01 | 0.55 | 0.80 | 0.02 | 0.05 | 0.76 | 2.73 | 1.09 | 0.62 |
| 5.55 | 3.41 | 0.45 | 0 | 2.52 | 0.74 | 0.13 | 0.02 | 0.57 | 0.91 | 0.02 | 0.09 | 1.01 | 2.66 | 1.05 | 0.58 |
| 5.65 | 3.69 | 0.46 | 0 | 2.30 | 0.96 | 0.18 | 0.04 | 0.50 | 1.21 | 0.05 | 0.14 | 1.37 | 2.92 | 0.98 | 0.53 |
| 5.75 | 3.74 | 0.35 | 0 | 2.17 | 1.15 | 0.21 | 0.05 | 0.52 | 1.44 | 0.14 | 0.18 | 1.76 | 2.87 | 0.97 | 0.52 |
| 5.85 | 3.97 | 0.37 | 0 | 1.85 | 1.33 | 0.30 | 0.11 | 0.60 | 1.62 | 0.24 | 0.18 | 2.03 | 2.90 | 0.90 | 0.54 |
| 5.95 | 3.93 | 0.27 | 0 | 1.79 | 1.44 | 0.48 | 0.11 | 0.52 | 1.83 | 0.51 | 0.25 | 2.33 | 2.73 | 0.86 | 0.61 |

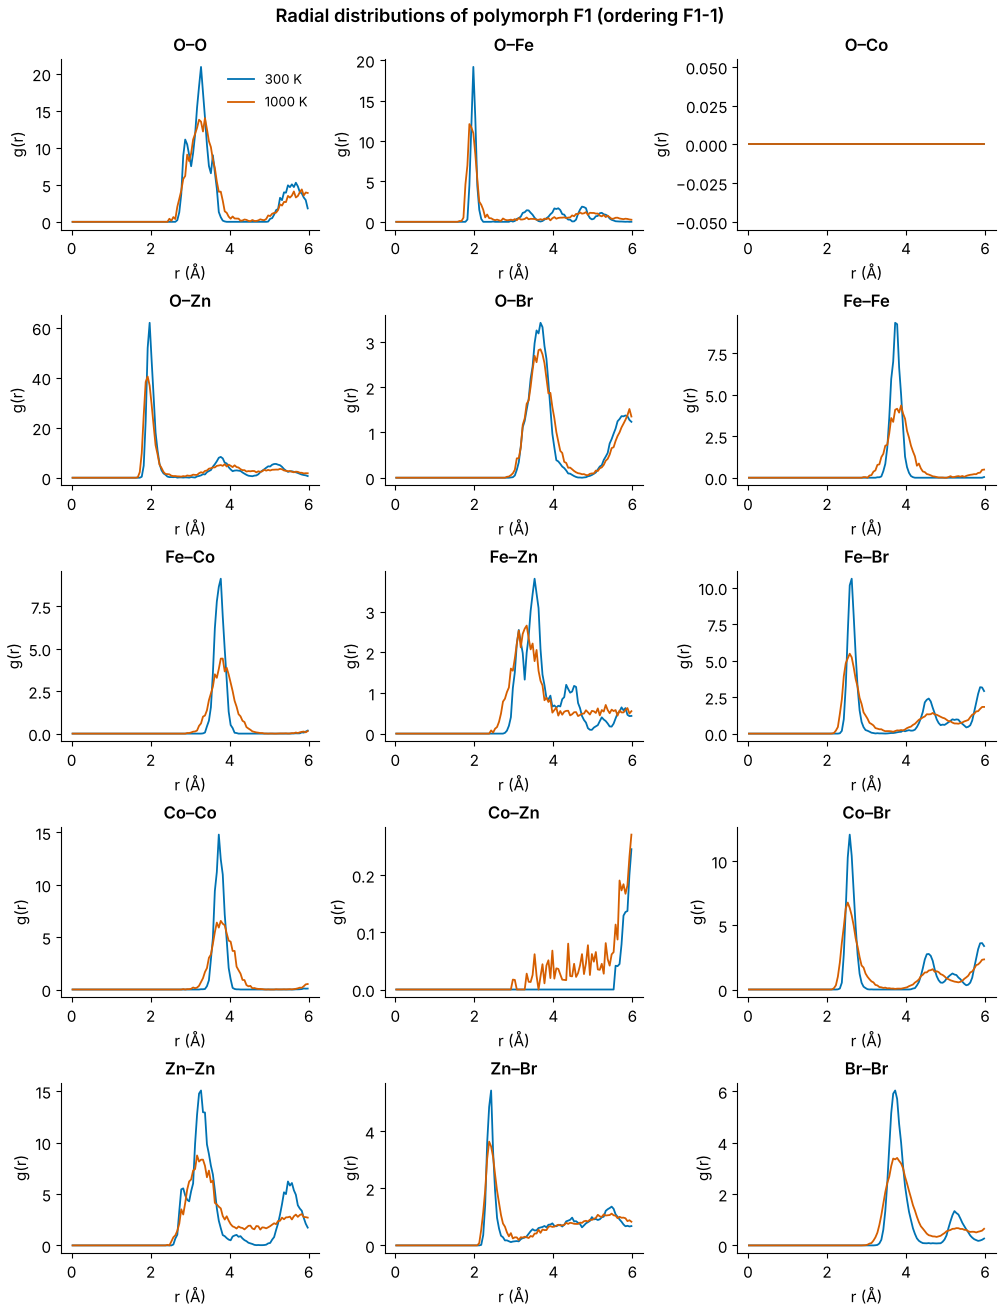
The radial distribution of each pair of elements in polymorph F1 (ordering F1-1), at 300 and 1000 K.

The number of neighbours is the integral of 4πr²ρ g(r) out to the minimum after the first peak, on the finer steps. A peak under 0.8 doesn't count, and a pair is left out unless g(r), smoothed, then falls to under 1 and under 0.6 of the peak within the range gathered.

| T (K) | Pair | Peak (Å) | Height | Minimum (Å) | Of the second round the first | Of the first round the second |
| --- | --- | --- | --- | --- | --- | --- |
| 300 | O–O | 3.28 | 20.9 | 4.05 | 4.00 | 4.00 |
| 475 | O–O | 3.23 | 15.8 | 4.15 | 4.00 | 4.00 |
| 650 | O–O | 3.28 | 16.0 | 4.25 | 4.00 | 4.00 |
| 825 | O–O | 3.33 | 14.4 | 4.60 | 4.00 | 4.00 |
| 1000 | O–O | 3.38 | 14.0 | 4.65 | 4.00 | 4.00 |
| 300 | O–Fe | 1.98 | 19.2 | 2.35 | 0.67 | 0.40 |
| 475 | O–Fe | 1.98 | 15.4 | 2.45 | 0.67 | 0.40 |
| 650 | O–Fe | 1.98 | 14.6 | 2.65 | 0.69 | 0.41 |
| 825 | O–Fe | 1.98 | 12.0 | 2.65 | 0.70 | 0.42 |
| 1000 | O–Fe | 1.88 | 12.1 | 2.65 | 0.79 | 0.47 |
| 300 | O–Zn | 1.98 | 62.0 | 2.80 | 3.30 | 1.98 |
| 475 | O–Zn | 1.98 | 51.3 | 2.85 | 3.26 | 1.95 |
| 650 | O–Zn | 1.93 | 48.3 | 3.05 | 3.20 | 1.92 |
| 825 | O–Zn | 1.93 | 42.1 | 2.90 | 3.12 | 1.87 |
| 1000 | O–Zn | 1.93 | 40.5 | 2.80 | 2.81 | 1.69 |
| 300 | O–Br | 3.68 | 3.4 | 4.75 | 8.00 | 1.00 |
| 475 | O–Br | 3.68 | 3.3 | 4.70 | 8.00 | 1.00 |
| 650 | O–Br | 3.62 | 3.3 | 4.75 | 8.00 | 1.00 |
| 825 | O–Br | 3.68 | 3.1 | 4.80 | 8.00 | 1.00 |
| 1000 | O–Br | 3.68 | 2.8 | 4.85 | 7.99 | 1.00 |
| 300 | Fe–Fe | 3.73 | 9.3 | 4.35 | 2.40 | 2.40 |
| 475 | Fe–Fe | 3.78 | 7.2 | 4.50 | 2.40 | 2.40 |
| 650 | Fe–Fe | 3.78 | 6.2 | 4.60 | 2.40 | 2.40 |
| 825 | Fe–Fe | 3.78 | 4.9 | 4.80 | 2.40 | 2.40 |
| 1000 | Fe–Fe | 3.88 | 4.4 | 5.00 | 2.40 | 2.40 |
| 300 | Fe–Co | 3.78 | 9.1 | 4.35 | 2.40 | 2.40 |
| 475 | Fe–Co | 3.73 | 7.2 | 4.60 | 2.40 | 2.40 |
| 650 | Fe–Co | 3.73 | 6.0 | 4.70 | 2.40 | 2.40 |
| 825 | Fe–Co | 3.83 | 5.3 | 4.95 | 2.40 | 2.40 |
| 1000 | Fe–Co | 3.83 | 4.4 | 5.15 | 2.40 | 2.40 |
| 300 | Fe–Zn | 3.53 | 3.8 | 4.10 | 1.63 | 1.63 |
| 475 | Fe–Zn | 3.53 | 3.2 | 5.40 | 2.57 | 2.57 |
| 650 | Fe–Zn | 3.33 | 2.8 | 5.45 | 2.60 | 2.60 |
| 825 | Fe–Zn | 3.38 | 2.6 | 5.30 | 2.46 | 2.46 |
| 1000 | Fe–Zn | 3.33 | 2.7 | 4.70 | 1.75 | 1.75 |
| 300 | Fe–Br | 2.62 | 10.6 | 3.45 | 5.40 | 1.12 |
| 475 | Fe–Br | 2.58 | 8.0 | 3.55 | 5.40 | 1.12 |
| 650 | Fe–Br | 2.58 | 7.1 | 3.45 | 5.34 | 1.11 |
| 825 | Fe–Br | 2.58 | 6.1 | 3.70 | 5.41 | 1.13 |
| 1000 | Fe–Br | 2.58 | 5.5 | 3.65 | 5.28 | 1.10 |
| 300 | Co–Co | 3.73 | 14.8 | 4.40 | 3.60 | 3.60 |
| 475 | Co–Co | 3.78 | 10.5 | 4.50 | 3.60 | 3.60 |
| 650 | Co–Co | 3.78 | 8.4 | 4.80 | 3.60 | 3.60 |
| 825 | Co–Co | 3.78 | 7.8 | 4.90 | 3.60 | 3.60 |
| 1000 | Co–Co | 3.78 | 6.6 | 5.05 | 3.60 | 3.60 |
| 300 | Co–Br | 2.58 | 12.1 | 3.30 | 6.00 | 1.25 |
| 475 | Co–Br | 2.58 | 9.5 | 3.60 | 6.00 | 1.25 |
| 650 | Co–Br | 2.58 | 8.3 | 3.75 | 6.00 | 1.25 |
| 825 | Co–Br | 2.58 | 7.3 | 3.75 | 6.00 | 1.25 |
| 1000 | Co–Br | 2.53 | 6.8 | 3.75 | 5.99 | 1.25 |
| 300 | Zn–Zn | 3.28 | 15.1 | 4.80 | 6.00 | 6.00 |
| 475 | Zn–Zn | 3.23 | 13.3 | 4.80 | 6.00 | 6.00 |
| 650 | Zn–Zn | 3.28 | 11.6 | 4.65 | 5.93 | 5.93 |
| 825 | Zn–Zn | 3.28 | 10.9 | 4.55 | 5.81 | 5.81 |
| 300 | Zn–Br | 2.43 | 5.4 | 3.00 | 2.10 | 0.44 |
| 475 | Zn–Br | 2.43 | 4.5 | 3.00 | 2.13 | 0.44 |
| 650 | Zn–Br | 2.38 | 4.1 | 3.00 | 2.16 | 0.45 |
| 825 | Zn–Br | 2.38 | 3.7 | 3.10 | 2.23 | 0.46 |
| 1000 | Zn–Br | 2.38 | 3.6 | 3.15 | 2.38 | 0.50 |
| 300 | Br–Br | 3.73 | 6.0 | 4.80 | 11.03 | 11.03 |
| 475 | Br–Br | 3.73 | 5.0 | 4.70 | 10.96 | 10.96 |
| 650 | Br–Br | 3.73 | 4.5 | 4.75 | 10.97 | 10.97 |
| 825 | Br–Br | 3.73 | 3.8 | 4.75 | 10.86 | 10.86 |
| 1000 | Br–Br | 3.78 | 3.4 | 4.80 | 10.98 | 10.98 |

#### Vibrational spectra

Each element's spectrum is the power of the Fourier transform of its velocities, in overlapping windows of 4 ps, with the frequencies corrected for the time step. For comparison the 1134 harmonic modes of the same box were found at 0 K by finite displacements, up to 17.6 THz, and none is imaginary beyond 0.3i THz. The difference between the two is from expansion and anharmonic motion.

The spectrum of O in 1/THz, smoothed by a Gaussian of σ = 0.15 THz, up to 20.1 THz and without the empty rows:

| THz | Harmonic | 300 K | 475 K | 650 K | 825 K | 1000 K |
| --- | --- | --- | --- | --- | --- | --- |
| 0.12 | 0.002 | 0.001 | 0.001 | 0.002 | 0.003 | 0.003 |
| 0.38 | 0.003 | 0.002 | 0.002 | 0.004 | 0.004 | 0.005 |
| 0.62 | 0.003 | 0.004 | 0.005 | 0.009 | 0.008 | 0.010 |
| 0.88 | 0.009 | 0.008 | 0.009 | 0.014 | 0.013 | 0.014 |
| 1.12 | 0.011 | 0.010 | 0.010 | 0.014 | 0.013 | 0.014 |
| 1.38 | 0.010 | 0.010 | 0.010 | 0.014 | 0.014 | 0.016 |
| 1.62 | 0.012 | 0.012 | 0.013 | 0.016 | 0.017 | 0.019 |
| 1.88 | 0.014 | 0.016 | 0.017 | 0.019 | 0.019 | 0.022 |
| 2.12 | 0.018 | 0.020 | 0.021 | 0.022 | 0.019 | 0.022 |
| 2.38 | 0.024 | 0.022 | 0.020 | 0.021 | 0.019 | 0.022 |
| 2.62 | 0.020 | 0.019 | 0.016 | 0.019 | 0.019 | 0.022 |
| 2.88 | 0.015 | 0.017 | 0.016 | 0.019 | 0.019 | 0.023 |
| 3.12 | 0.018 | 0.018 | 0.018 | 0.020 | 0.020 | 0.024 |
| 3.38 | 0.018 | 0.017 | 0.018 | 0.019 | 0.020 | 0.023 |
| 3.62 | 0.015 | 0.014 | 0.017 | 0.019 | 0.019 | 0.021 |
| 3.88 | 0.012 | 0.012 | 0.015 | 0.018 | 0.019 | 0.021 |
| 4.12 | 0.010 | 0.011 | 0.013 | 0.017 | 0.018 | 0.022 |
| 4.38 | 0.008 | 0.010 | 0.012 | 0.016 | 0.019 | 0.024 |
| 4.62 | 0.004 | 0.010 | 0.014 | 0.018 | 0.022 | 0.027 |
| 4.88 | 0.007 | 0.012 | 0.016 | 0.022 | 0.026 | 0.030 |
| 5.12 | 0.011 | 0.013 | 0.018 | 0.028 | 0.029 | 0.034 |
| 5.38 | 0.011 | 0.013 | 0.019 | 0.029 | 0.029 | 0.038 |
| 5.62 | 0.009 | 0.014 | 0.020 | 0.028 | 0.031 | 0.042 |
| 5.88 | 0.009 | 0.015 | 0.023 | 0.032 | 0.035 | 0.047 |
| 6.12 | 0.013 | 0.017 | 0.025 | 0.035 | 0.038 | 0.051 |
| 6.38 | 0.008 | 0.017 | 0.026 | 0.035 | 0.036 | 0.053 |
| 6.62 | 0.008 | 0.017 | 0.027 | 0.036 | 0.035 | 0.051 |
| 6.88 | 0.006 | 0.018 | 0.027 | 0.034 | 0.035 | 0.046 |
| 7.12 | 0.012 | 0.021 | 0.027 | 0.031 | 0.033 | 0.044 |
| 7.38 | 0.022 | 0.022 | 0.026 | 0.028 | 0.033 | 0.040 |
| 7.62 | 0.019 | 0.019 | 0.024 | 0.025 | 0.033 | 0.039 |
| 7.88 | 0.014 | 0.017 | 0.023 | 0.025 | 0.033 | 0.038 |
| 8.12 | 0.010 | 0.017 | 0.022 | 0.027 | 0.034 | 0.037 |
| 8.38 | 0.019 | 0.018 | 0.024 | 0.029 | 0.039 | 0.039 |
| 8.62 | 0.017 | 0.019 | 0.028 | 0.033 | 0.046 | 0.045 |
| 8.88 | 0.001 | 0.022 | 0.036 | 0.042 | 0.053 | 0.052 |
| 9.12 | 0.001 | 0.032 | 0.044 | 0.050 | 0.057 | 0.054 |
| 9.38 | 0.022 | 0.047 | 0.054 | 0.055 | 0.055 | 0.051 |
| 9.62 | 0.060 | 0.063 | 0.062 | 0.056 | 0.055 | 0.049 |
| 9.88 | 0.044 | 0.073 | 0.067 | 0.056 | 0.060 | 0.047 |
| 10.12 | 0.112 | 0.081 | 0.072 | 0.056 | 0.061 | 0.046 |
| 10.38 | 0.101 | 0.091 | 0.076 | 0.060 | 0.059 | 0.047 |
| 10.62 | 0.035 | 0.097 | 0.073 | 0.065 | 0.061 | 0.048 |
| 10.88 | 0.175 | 0.095 | 0.071 | 0.069 | 0.063 | 0.047 |
| 11.12 | 0.154 | 0.083 | 0.070 | 0.068 | 0.065 | 0.050 |
| 11.38 | 0.054 | 0.070 | 0.073 | 0.066 | 0.066 | 0.056 |
| 11.62 | 0.009 | 0.069 | 0.078 | 0.064 | 0.064 | 0.057 |
| 11.88 | 0.050 | 0.074 | 0.074 | 0.065 | 0.062 | 0.055 |
| 12.12 | 0.113 | 0.074 | 0.064 | 0.067 | 0.064 | 0.056 |
| 12.38 | 0.100 | 0.064 | 0.059 | 0.068 | 0.067 | 0.058 |
| 12.62 | 0.087 | 0.053 | 0.061 | 0.069 | 0.069 | 0.060 |
| 12.88 | 0.034 | 0.050 | 0.068 | 0.074 | 0.074 | 0.065 |
| 13.12 | 0.001 | 0.068 | 0.087 | 0.085 | 0.075 | 0.071 |
| 13.38 | 0.010 | 0.108 | 0.112 | 0.093 | 0.075 | 0.070 |
| 13.62 | 0.093 | 0.146 | 0.123 | 0.092 | 0.078 | 0.070 |
| 13.88 | 0.212 | 0.150 | 0.122 | 0.092 | 0.081 | 0.073 |
| 14.12 | 0.267 | 0.138 | 0.130 | 0.093 | 0.086 | 0.078 |
| 14.38 | 0.175 | 0.134 | 0.132 | 0.096 | 0.089 | 0.082 |
| 14.62 | 0.105 | 0.140 | 0.126 | 0.095 | 0.089 | 0.083 |
| 14.88 | 0.189 | 0.144 | 0.114 | 0.094 | 0.085 | 0.080 |
| 15.12 | 0.136 | 0.129 | 0.103 | 0.094 | 0.084 | 0.079 |
| 15.38 | 0.134 | 0.109 | 0.095 | 0.096 | 0.091 | 0.081 |
| 15.62 | 0.202 | 0.083 | 0.084 | 0.093 | 0.097 | 0.081 |
| 15.88 | 0.077 | 0.058 | 0.074 | 0.090 | 0.098 | 0.078 |
| 16.12 | 0.004 | 0.053 | 0.073 | 0.090 | 0.093 | 0.078 |
| 16.38 | 0.000 | 0.073 | 0.091 | 0.095 | 0.092 | 0.079 |
| 16.62 | 0.003 | 0.120 | 0.114 | 0.097 | 0.093 | 0.076 |
| 16.88 | 0.096 | 0.160 | 0.123 | 0.095 | 0.085 | 0.074 |
| 17.12 | 0.264 | 0.157 | 0.118 | 0.093 | 0.080 | 0.076 |
| 17.38 | 0.293 | 0.115 | 0.097 | 0.091 | 0.079 | 0.080 |
| 17.62 | 0.156 | 0.064 | 0.068 | 0.079 | 0.072 | 0.078 |
| 17.88 | 0.011 | 0.036 | 0.048 | 0.065 | 0.064 | 0.068 |
| 18.12 | 0.000 | 0.027 | 0.038 | 0.055 | 0.060 | 0.062 |
| 18.38 | 0.000 | 0.021 | 0.031 | 0.047 | 0.051 | 0.056 |
| 18.62 | 0.000 | 0.017 | 0.024 | 0.038 | 0.042 | 0.047 |
| 18.88 | 0.000 | 0.014 | 0.018 | 0.030 | 0.034 | 0.041 |
| 19.12 | 0.000 | 0.011 | 0.013 | 0.022 | 0.027 | 0.035 |
| 19.38 | 0.000 | 0.008 | 0.011 | 0.018 | 0.020 | 0.031 |
| 19.62 | 0.000 | 0.006 | 0.009 | 0.014 | 0.016 | 0.029 |
| 19.88 | 0.000 | 0.005 | 0.008 | 0.011 | 0.013 | 0.025 |
| 20.12 | 0.000 | 0.005 | 0.007 | 0.009 | 0.011 | 0.020 |

The spectrum of Fe in 1/THz, smoothed by a Gaussian of σ = 0.15 THz, up to 20.1 THz and without the empty rows:

| THz | Harmonic | 300 K | 475 K | 650 K | 825 K | 1000 K |
| --- | --- | --- | --- | --- | --- | --- |
| 0.12 | 0.007 | 0.004 | 0.004 | 0.009 | 0.014 | 0.013 |
| 0.38 | 0.011 | 0.008 | 0.008 | 0.018 | 0.019 | 0.024 |
| 0.62 | 0.013 | 0.018 | 0.022 | 0.037 | 0.039 | 0.046 |
| 0.88 | 0.036 | 0.037 | 0.043 | 0.058 | 0.063 | 0.074 |
| 1.12 | 0.052 | 0.056 | 0.066 | 0.074 | 0.082 | 0.101 |
| 1.38 | 0.059 | 0.070 | 0.091 | 0.093 | 0.117 | 0.130 |
| 1.62 | 0.083 | 0.108 | 0.131 | 0.124 | 0.164 | 0.161 |
| 1.88 | 0.162 | 0.157 | 0.165 | 0.158 | 0.185 | 0.177 |
| 2.12 | 0.150 | 0.163 | 0.171 | 0.164 | 0.175 | 0.179 |
| 2.38 | 0.128 | 0.158 | 0.175 | 0.171 | 0.170 | 0.178 |
| 2.62 | 0.162 | 0.175 | 0.172 | 0.171 | 0.161 | 0.165 |
| 2.88 | 0.166 | 0.164 | 0.142 | 0.146 | 0.143 | 0.151 |
| 3.12 | 0.106 | 0.123 | 0.124 | 0.129 | 0.136 | 0.144 |
| 3.38 | 0.103 | 0.101 | 0.115 | 0.111 | 0.122 | 0.132 |
| 3.62 | 0.097 | 0.075 | 0.088 | 0.094 | 0.112 | 0.121 |
| 3.88 | 0.039 | 0.052 | 0.079 | 0.102 | 0.125 | 0.123 |
| 4.12 | 0.034 | 0.064 | 0.120 | 0.144 | 0.148 | 0.135 |
| 4.38 | 0.030 | 0.140 | 0.197 | 0.199 | 0.171 | 0.146 |
| 4.62 | 0.098 | 0.268 | 0.241 | 0.218 | 0.180 | 0.149 |
| 4.88 | 0.411 | 0.312 | 0.224 | 0.193 | 0.171 | 0.145 |
| 5.12 | 0.467 | 0.240 | 0.192 | 0.174 | 0.163 | 0.142 |
| 5.38 | 0.234 | 0.178 | 0.184 | 0.173 | 0.160 | 0.141 |
| 5.62 | 0.115 | 0.185 | 0.188 | 0.173 | 0.155 | 0.139 |
| 5.88 | 0.182 | 0.219 | 0.187 | 0.168 | 0.148 | 0.137 |
| 6.12 | 0.275 | 0.222 | 0.170 | 0.152 | 0.137 | 0.129 |
| 6.38 | 0.336 | 0.181 | 0.136 | 0.128 | 0.119 | 0.118 |
| 6.62 | 0.211 | 0.121 | 0.103 | 0.106 | 0.102 | 0.103 |
| 6.88 | 0.063 | 0.072 | 0.078 | 0.086 | 0.085 | 0.086 |
| 7.12 | 0.031 | 0.051 | 0.067 | 0.072 | 0.067 | 0.068 |
| 7.38 | 0.031 | 0.050 | 0.059 | 0.060 | 0.054 | 0.057 |
| 7.62 | 0.027 | 0.046 | 0.046 | 0.047 | 0.043 | 0.047 |
| 7.88 | 0.018 | 0.034 | 0.034 | 0.036 | 0.035 | 0.039 |
| 8.12 | 0.010 | 0.023 | 0.025 | 0.028 | 0.029 | 0.032 |
| 8.38 | 0.003 | 0.016 | 0.018 | 0.022 | 0.023 | 0.028 |
| 8.62 | 0.003 | 0.011 | 0.015 | 0.018 | 0.019 | 0.025 |
| 8.88 | 0.000 | 0.008 | 0.013 | 0.014 | 0.016 | 0.023 |
| 9.12 | 0.000 | 0.007 | 0.011 | 0.012 | 0.014 | 0.021 |
| 9.38 | 0.000 | 0.006 | 0.009 | 0.010 | 0.012 | 0.017 |
| 9.62 | 0.001 | 0.005 | 0.007 | 0.009 | 0.010 | 0.014 |
| 9.88 | 0.001 | 0.004 | 0.006 | 0.008 | 0.009 | 0.011 |
| 10.12 | 0.001 | 0.003 | 0.005 | 0.006 | 0.007 | 0.009 |
| 10.38 | 0.001 | 0.003 | 0.004 | 0.005 | 0.006 | 0.008 |
| 10.62 | 0.000 | 0.002 | 0.003 | 0.005 | 0.005 | 0.007 |
| 10.88 | 0.001 | 0.002 | 0.003 | 0.004 | 0.005 | 0.006 |
| 11.12 | 0.001 | 0.002 | 0.002 | 0.003 | 0.004 | 0.005 |
| 11.38 | 0.000 | 0.001 | 0.002 | 0.003 | 0.004 | 0.005 |
| 11.62 | 0.000 | 0.001 | 0.002 | 0.002 | 0.003 | 0.004 |
| 11.88 | 0.000 | 0.001 | 0.002 | 0.002 | 0.003 | 0.004 |
| 12.12 | 0.000 | 0.001 | 0.002 | 0.002 | 0.003 | 0.004 |
| 12.38 | 0.000 | 0.001 | 0.001 | 0.002 | 0.003 | 0.003 |
| 12.62 | 0.000 | 0.001 | 0.002 | 0.002 | 0.003 | 0.003 |
| 12.88 | 0.000 | 0.001 | 0.002 | 0.002 | 0.003 | 0.003 |
| 13.12 | 0.000 | 0.002 | 0.002 | 0.002 | 0.003 | 0.003 |
| 13.38 | 0.001 | 0.004 | 0.003 | 0.003 | 0.002 | 0.003 |
| 13.62 | 0.007 | 0.004 | 0.003 | 0.003 | 0.002 | 0.002 |
| 13.88 | 0.004 | 0.003 | 0.003 | 0.002 | 0.002 | 0.002 |
| 14.12 | 0.002 | 0.003 | 0.002 | 0.002 | 0.002 | 0.002 |
| 14.38 | 0.003 | 0.002 | 0.002 | 0.002 | 0.002 | 0.002 |
| 14.62 | 0.001 | 0.002 | 0.002 | 0.002 | 0.002 | 0.002 |
| 14.88 | 0.002 | 0.002 | 0.002 | 0.002 | 0.002 | 0.002 |
| 15.12 | 0.001 | 0.002 | 0.001 | 0.002 | 0.002 | 0.002 |
| 15.38 | 0.001 | 0.001 | 0.001 | 0.002 | 0.002 | 0.002 |
| 15.62 | 0.003 | 0.001 | 0.001 | 0.002 | 0.002 | 0.002 |
| 15.88 | 0.001 | 0.001 | 0.001 | 0.002 | 0.002 | 0.002 |
| 16.12 | 0.000 | 0.001 | 0.001 | 0.002 | 0.002 | 0.002 |
| 16.38 | 0.000 | 0.001 | 0.001 | 0.002 | 0.002 | 0.002 |
| 16.62 | 0.000 | 0.001 | 0.001 | 0.002 | 0.002 | 0.002 |
| 16.88 | 0.000 | 0.002 | 0.002 | 0.002 | 0.002 | 0.002 |
| 17.12 | 0.002 | 0.003 | 0.002 | 0.002 | 0.001 | 0.002 |
| 17.38 | 0.006 | 0.002 | 0.001 | 0.001 | 0.002 | 0.002 |
| 17.62 | 0.002 | 0.001 | 0.001 | 0.001 | 0.001 | 0.002 |
| 17.88 | 0.000 | 0.000 | 0.001 | 0.001 | 0.001 | 0.002 |
| 18.12 | 0.000 | 0.000 | 0.001 | 0.001 | 0.001 | 0.002 |
| 18.38 | 0.000 | 0.000 | 0.000 | 0.001 | 0.001 | 0.001 |
| 18.62 | 0.000 | 0.000 | 0.000 | 0.001 | 0.001 | 0.001 |
| 18.88 | 0.000 | 0.000 | 0.000 | 0.001 | 0.001 | 0.001 |
| 19.12 | 0.000 | 0.000 | 0.000 | 0.000 | 0.000 | 0.001 |
| 19.38 | 0.000 | 0.000 | 0.000 | 0.000 | 0.000 | 0.001 |
| 19.62 | 0.000 | 0.000 | 0.000 | 0.000 | 0.000 | 0.001 |
| 19.88 | 0.000 | 0.000 | 0.000 | 0.000 | 0.000 | 0.001 |
| 20.12 | 0.000 | 0.000 | 0.000 | 0.000 | 0.000 | 0.001 |

The spectrum of Co in 1/THz, smoothed by a Gaussian of σ = 0.15 THz, up to 20.1 THz and without the empty rows:

| THz | Harmonic | 300 K | 475 K | 650 K | 825 K | 1000 K |
| --- | --- | --- | --- | --- | --- | --- |
| 0.12 | 0.007 | 0.003 | 0.003 | 0.011 | 0.013 | 0.011 |
| 0.38 | 0.012 | 0.008 | 0.007 | 0.016 | 0.020 | 0.020 |
| 0.62 | 0.014 | 0.017 | 0.021 | 0.034 | 0.036 | 0.041 |
| 0.88 | 0.038 | 0.035 | 0.044 | 0.055 | 0.057 | 0.071 |
| 1.12 | 0.053 | 0.053 | 0.066 | 0.076 | 0.079 | 0.098 |
| 1.38 | 0.067 | 0.071 | 0.094 | 0.108 | 0.112 | 0.132 |
| 1.62 | 0.089 | 0.108 | 0.136 | 0.152 | 0.152 | 0.172 |
| 1.88 | 0.166 | 0.154 | 0.175 | 0.178 | 0.181 | 0.190 |
| 2.12 | 0.177 | 0.163 | 0.174 | 0.167 | 0.180 | 0.182 |
| 2.38 | 0.136 | 0.136 | 0.148 | 0.149 | 0.174 | 0.178 |
| 2.62 | 0.103 | 0.137 | 0.145 | 0.149 | 0.178 | 0.173 |
| 2.88 | 0.158 | 0.155 | 0.143 | 0.148 | 0.161 | 0.163 |
| 3.12 | 0.130 | 0.129 | 0.128 | 0.143 | 0.144 | 0.157 |
| 3.38 | 0.075 | 0.114 | 0.128 | 0.135 | 0.139 | 0.149 |
| 3.62 | 0.132 | 0.099 | 0.110 | 0.121 | 0.133 | 0.136 |
| 3.88 | 0.045 | 0.059 | 0.096 | 0.129 | 0.145 | 0.135 |
| 4.12 | 0.018 | 0.073 | 0.157 | 0.176 | 0.171 | 0.145 |
| 4.38 | 0.019 | 0.209 | 0.265 | 0.222 | 0.188 | 0.154 |
| 4.62 | 0.141 | 0.382 | 0.288 | 0.222 | 0.185 | 0.156 |
| 4.88 | 0.568 | 0.354 | 0.219 | 0.196 | 0.171 | 0.153 |
| 5.12 | 0.450 | 0.219 | 0.180 | 0.183 | 0.159 | 0.154 |
| 5.38 | 0.197 | 0.179 | 0.189 | 0.174 | 0.157 | 0.155 |
| 5.62 | 0.168 | 0.205 | 0.198 | 0.169 | 0.162 | 0.150 |
| 5.88 | 0.225 | 0.231 | 0.190 | 0.159 | 0.160 | 0.144 |
| 6.12 | 0.311 | 0.209 | 0.162 | 0.142 | 0.140 | 0.134 |
| 6.38 | 0.318 | 0.147 | 0.123 | 0.118 | 0.112 | 0.115 |
| 6.62 | 0.146 | 0.089 | 0.086 | 0.092 | 0.090 | 0.094 |
| 6.88 | 0.023 | 0.050 | 0.059 | 0.073 | 0.072 | 0.077 |
| 7.12 | 0.008 | 0.032 | 0.049 | 0.060 | 0.059 | 0.061 |
| 7.38 | 0.002 | 0.033 | 0.044 | 0.046 | 0.046 | 0.048 |
| 7.62 | 0.000 | 0.035 | 0.035 | 0.035 | 0.036 | 0.039 |
| 7.88 | 0.000 | 0.027 | 0.026 | 0.027 | 0.028 | 0.031 |
| 8.12 | 0.000 | 0.018 | 0.019 | 0.020 | 0.022 | 0.024 |
| 8.38 | 0.000 | 0.012 | 0.014 | 0.016 | 0.018 | 0.020 |
| 8.62 | 0.000 | 0.008 | 0.011 | 0.014 | 0.016 | 0.017 |
| 8.88 | 0.000 | 0.007 | 0.010 | 0.012 | 0.014 | 0.015 |
| 9.12 | 0.000 | 0.006 | 0.009 | 0.010 | 0.012 | 0.013 |
| 9.38 | 0.000 | 0.005 | 0.007 | 0.008 | 0.010 | 0.011 |
| 9.62 | 0.000 | 0.004 | 0.005 | 0.007 | 0.008 | 0.010 |
| 9.88 | 0.000 | 0.003 | 0.005 | 0.006 | 0.007 | 0.009 |
| 10.12 | 0.000 | 0.002 | 0.004 | 0.005 | 0.006 | 0.007 |
| 10.38 | 0.000 | 0.002 | 0.003 | 0.004 | 0.005 | 0.006 |
| 10.62 | 0.000 | 0.002 | 0.003 | 0.003 | 0.004 | 0.005 |
| 10.88 | 0.000 | 0.001 | 0.002 | 0.003 | 0.004 | 0.005 |
| 11.12 | 0.000 | 0.001 | 0.002 | 0.002 | 0.003 | 0.004 |
| 11.38 | 0.000 | 0.001 | 0.001 | 0.002 | 0.003 | 0.003 |
| 11.62 | 0.000 | 0.001 | 0.001 | 0.002 | 0.002 | 0.003 |
| 11.88 | 0.000 | 0.000 | 0.001 | 0.001 | 0.002 | 0.003 |
| 12.12 | 0.000 | 0.000 | 0.001 | 0.001 | 0.002 | 0.002 |
| 12.38 | 0.000 | 0.000 | 0.001 | 0.001 | 0.001 | 0.002 |
| 12.62 | 0.000 | 0.000 | 0.001 | 0.001 | 0.001 | 0.002 |
| 12.88 | 0.000 | 0.000 | 0.000 | 0.001 | 0.001 | 0.001 |
| 13.12 | 0.000 | 0.000 | 0.000 | 0.001 | 0.001 | 0.001 |
| 13.38 | 0.000 | 0.000 | 0.000 | 0.001 | 0.001 | 0.001 |
| 13.62 | 0.000 | 0.000 | 0.000 | 0.000 | 0.001 | 0.001 |
| 13.88 | 0.000 | 0.000 | 0.000 | 0.000 | 0.001 | 0.001 |
| 14.12 | 0.000 | 0.000 | 0.000 | 0.000 | 0.000 | 0.001 |
| 14.38 | 0.000 | 0.000 | 0.000 | 0.000 | 0.000 | 0.001 |
| 14.62 | 0.000 | 0.000 | 0.000 | 0.000 | 0.000 | 0.001 |

The spectrum of Zn in 1/THz, smoothed by a Gaussian of σ = 0.15 THz, up to 20.1 THz and without the empty rows:

| THz | Harmonic | 300 K | 475 K | 650 K | 825 K | 1000 K |
| --- | --- | --- | --- | --- | --- | --- |
| 0.12 | 0.009 | 0.009 | 0.012 | 0.016 | 0.022 | 0.029 |
| 0.38 | 0.012 | 0.017 | 0.022 | 0.034 | 0.037 | 0.054 |
| 0.62 | 0.025 | 0.034 | 0.045 | 0.066 | 0.073 | 0.095 |
| 0.88 | 0.062 | 0.063 | 0.072 | 0.097 | 0.109 | 0.124 |
| 1.12 | 0.075 | 0.081 | 0.085 | 0.115 | 0.120 | 0.135 |
| 1.38 | 0.084 | 0.093 | 0.101 | 0.129 | 0.137 | 0.152 |
| 1.62 | 0.103 | 0.122 | 0.131 | 0.158 | 0.162 | 0.170 |
| 1.88 | 0.138 | 0.160 | 0.167 | 0.192 | 0.174 | 0.179 |
| 2.12 | 0.178 | 0.193 | 0.199 | 0.209 | 0.173 | 0.175 |
| 2.38 | 0.203 | 0.197 | 0.189 | 0.190 | 0.166 | 0.167 |
| 2.62 | 0.188 | 0.176 | 0.158 | 0.159 | 0.155 | 0.160 |
| 2.88 | 0.148 | 0.168 | 0.159 | 0.150 | 0.149 | 0.149 |
| 3.12 | 0.160 | 0.174 | 0.167 | 0.149 | 0.147 | 0.140 |
| 3.38 | 0.175 | 0.161 | 0.155 | 0.137 | 0.136 | 0.131 |
| 3.62 | 0.181 | 0.136 | 0.139 | 0.123 | 0.123 | 0.116 |
| 3.88 | 0.140 | 0.116 | 0.114 | 0.110 | 0.107 | 0.102 |
| 4.12 | 0.118 | 0.089 | 0.083 | 0.089 | 0.089 | 0.094 |
| 4.38 | 0.082 | 0.064 | 0.065 | 0.075 | 0.083 | 0.089 |
| 4.62 | 0.035 | 0.055 | 0.064 | 0.071 | 0.086 | 0.088 |
| 4.88 | 0.053 | 0.059 | 0.070 | 0.075 | 0.088 | 0.091 |
| 5.12 | 0.065 | 0.067 | 0.078 | 0.082 | 0.093 | 0.090 |
| 5.38 | 0.057 | 0.081 | 0.091 | 0.090 | 0.099 | 0.088 |
| 5.62 | 0.097 | 0.102 | 0.107 | 0.095 | 0.102 | 0.090 |
| 5.88 | 0.128 | 0.116 | 0.114 | 0.097 | 0.107 | 0.094 |
| 6.12 | 0.141 | 0.113 | 0.112 | 0.102 | 0.110 | 0.099 |
| 6.38 | 0.083 | 0.110 | 0.109 | 0.109 | 0.109 | 0.103 |
| 6.62 | 0.098 | 0.114 | 0.115 | 0.115 | 0.110 | 0.101 |
| 6.88 | 0.105 | 0.120 | 0.128 | 0.120 | 0.111 | 0.096 |
| 7.12 | 0.133 | 0.142 | 0.143 | 0.120 | 0.107 | 0.093 |
| 7.38 | 0.194 | 0.156 | 0.144 | 0.111 | 0.097 | 0.088 |
| 7.62 | 0.160 | 0.131 | 0.119 | 0.088 | 0.078 | 0.078 |
| 7.88 | 0.113 | 0.097 | 0.087 | 0.067 | 0.062 | 0.063 |
| 8.12 | 0.085 | 0.078 | 0.063 | 0.055 | 0.052 | 0.050 |
| 8.38 | 0.084 | 0.067 | 0.046 | 0.044 | 0.044 | 0.044 |
| 8.62 | 0.080 | 0.050 | 0.037 | 0.037 | 0.037 | 0.040 |
| 8.88 | 0.007 | 0.031 | 0.030 | 0.032 | 0.033 | 0.034 |
| 9.12 | 0.000 | 0.021 | 0.024 | 0.028 | 0.028 | 0.026 |
| 9.38 | 0.005 | 0.016 | 0.019 | 0.023 | 0.022 | 0.021 |
| 9.62 | 0.012 | 0.013 | 0.015 | 0.018 | 0.017 | 0.017 |
| 9.88 | 0.006 | 0.011 | 0.012 | 0.013 | 0.014 | 0.013 |
| 10.12 | 0.012 | 0.009 | 0.009 | 0.010 | 0.012 | 0.011 |
| 10.38 | 0.011 | 0.008 | 0.008 | 0.009 | 0.010 | 0.010 |
| 10.62 | 0.002 | 0.007 | 0.007 | 0.008 | 0.009 | 0.009 |
| 10.88 | 0.007 | 0.006 | 0.007 | 0.007 | 0.008 | 0.008 |
| 11.12 | 0.005 | 0.006 | 0.007 | 0.007 | 0.008 | 0.007 |
| 11.38 | 0.002 | 0.006 | 0.007 | 0.007 | 0.007 | 0.007 |
| 11.62 | 0.001 | 0.006 | 0.007 | 0.006 | 0.007 | 0.006 |
| 11.88 | 0.004 | 0.006 | 0.006 | 0.006 | 0.006 | 0.006 |
| 12.12 | 0.009 | 0.006 | 0.006 | 0.006 | 0.006 | 0.006 |
| 12.38 | 0.007 | 0.005 | 0.005 | 0.005 | 0.006 | 0.006 |
| 12.62 | 0.006 | 0.004 | 0.005 | 0.005 | 0.006 | 0.006 |
| 12.88 | 0.002 | 0.004 | 0.005 | 0.005 | 0.006 | 0.006 |
| 13.12 | 0.000 | 0.004 | 0.006 | 0.006 | 0.006 | 0.006 |
| 13.38 | 0.000 | 0.006 | 0.007 | 0.006 | 0.006 | 0.005 |
| 13.62 | 0.002 | 0.008 | 0.007 | 0.006 | 0.005 | 0.005 |
| 13.88 | 0.011 | 0.008 | 0.007 | 0.005 | 0.005 | 0.005 |
| 14.12 | 0.014 | 0.007 | 0.007 | 0.005 | 0.005 | 0.005 |
| 14.38 | 0.007 | 0.007 | 0.007 | 0.005 | 0.005 | 0.005 |
| 14.62 | 0.005 | 0.007 | 0.007 | 0.005 | 0.005 | 0.005 |
| 14.88 | 0.010 | 0.007 | 0.006 | 0.005 | 0.005 | 0.005 |
| 15.12 | 0.006 | 0.006 | 0.005 | 0.005 | 0.005 | 0.005 |
| 15.38 | 0.005 | 0.005 | 0.005 | 0.005 | 0.005 | 0.005 |
| 15.62 | 0.008 | 0.004 | 0.004 | 0.005 | 0.005 | 0.005 |
| 15.88 | 0.003 | 0.003 | 0.004 | 0.004 | 0.005 | 0.005 |
| 16.12 | 0.000 | 0.003 | 0.004 | 0.004 | 0.005 | 0.005 |
| 16.38 | 0.000 | 0.004 | 0.004 | 0.004 | 0.005 | 0.004 |
| 16.62 | 0.000 | 0.006 | 0.005 | 0.004 | 0.004 | 0.004 |
| 16.88 | 0.005 | 0.007 | 0.005 | 0.004 | 0.004 | 0.004 |
| 17.12 | 0.013 | 0.006 | 0.005 | 0.004 | 0.004 | 0.004 |
| 17.38 | 0.007 | 0.004 | 0.004 | 0.004 | 0.004 | 0.004 |
| 17.62 | 0.004 | 0.002 | 0.003 | 0.004 | 0.004 | 0.004 |
| 17.88 | 0.000 | 0.002 | 0.002 | 0.003 | 0.003 | 0.004 |
| 18.12 | 0.000 | 0.001 | 0.002 | 0.003 | 0.003 | 0.003 |
| 18.38 | 0.000 | 0.001 | 0.002 | 0.003 | 0.003 | 0.003 |
| 18.62 | 0.000 | 0.001 | 0.001 | 0.002 | 0.002 | 0.002 |
| 18.88 | 0.000 | 0.001 | 0.001 | 0.002 | 0.002 | 0.002 |
| 19.12 | 0.000 | 0.001 | 0.001 | 0.001 | 0.002 | 0.002 |
| 19.38 | 0.000 | 0.000 | 0.001 | 0.001 | 0.001 | 0.002 |
| 19.62 | 0.000 | 0.000 | 0.001 | 0.001 | 0.001 | 0.001 |
| 19.88 | 0.000 | 0.000 | 0.000 | 0.001 | 0.001 | 0.001 |
| 20.12 | 0.000 | 0.000 | 0.000 | 0.001 | 0.001 | 0.001 |

The spectrum of Br in 1/THz, smoothed by a Gaussian of σ = 0.15 THz, up to 20.1 THz and without the empty rows:

| THz | Harmonic | 300 K | 475 K | 650 K | 825 K | 1000 K |
| --- | --- | --- | --- | --- | --- | --- |
| 0.12 | 0.010 | 0.005 | 0.005 | 0.013 | 0.018 | 0.014 |
| 0.38 | 0.015 | 0.012 | 0.012 | 0.023 | 0.025 | 0.026 |
| 0.62 | 0.024 | 0.029 | 0.033 | 0.049 | 0.050 | 0.054 |
| 0.88 | 0.068 | 0.064 | 0.069 | 0.080 | 0.083 | 0.090 |
| 1.12 | 0.092 | 0.092 | 0.100 | 0.107 | 0.108 | 0.122 |
| 1.38 | 0.106 | 0.107 | 0.121 | 0.133 | 0.137 | 0.155 |
| 1.62 | 0.124 | 0.141 | 0.157 | 0.169 | 0.184 | 0.197 |
| 1.88 | 0.202 | 0.191 | 0.200 | 0.203 | 0.214 | 0.226 |
| 2.12 | 0.208 | 0.194 | 0.202 | 0.207 | 0.221 | 0.252 |
| 2.38 | 0.140 | 0.185 | 0.212 | 0.234 | 0.260 | 0.286 |
| 2.62 | 0.184 | 0.269 | 0.282 | 0.293 | 0.302 | 0.287 |
| 2.88 | 0.352 | 0.353 | 0.313 | 0.301 | 0.287 | 0.256 |
| 3.12 | 0.339 | 0.319 | 0.284 | 0.267 | 0.247 | 0.232 |
| 3.38 | 0.260 | 0.269 | 0.256 | 0.227 | 0.213 | 0.210 |
| 3.62 | 0.302 | 0.210 | 0.204 | 0.187 | 0.186 | 0.187 |
| 3.88 | 0.140 | 0.135 | 0.156 | 0.174 | 0.179 | 0.179 |
| 4.12 | 0.103 | 0.135 | 0.182 | 0.200 | 0.196 | 0.181 |
| 4.38 | 0.122 | 0.237 | 0.254 | 0.233 | 0.204 | 0.177 |
| 4.62 | 0.332 | 0.292 | 0.245 | 0.203 | 0.173 | 0.155 |
| 4.88 | 0.276 | 0.201 | 0.153 | 0.133 | 0.124 | 0.120 |
| 5.12 | 0.164 | 0.103 | 0.088 | 0.089 | 0.090 | 0.091 |
| 5.38 | 0.072 | 0.064 | 0.068 | 0.071 | 0.073 | 0.073 |
| 5.62 | 0.046 | 0.059 | 0.063 | 0.061 | 0.062 | 0.061 |
| 5.88 | 0.057 | 0.059 | 0.057 | 0.054 | 0.055 | 0.054 |
| 6.12 | 0.065 | 0.052 | 0.048 | 0.046 | 0.048 | 0.047 |
| 6.38 | 0.055 | 0.041 | 0.039 | 0.039 | 0.040 | 0.041 |
| 6.62 | 0.035 | 0.030 | 0.031 | 0.033 | 0.034 | 0.035 |
| 6.88 | 0.016 | 0.023 | 0.027 | 0.029 | 0.029 | 0.029 |
| 7.12 | 0.017 | 0.022 | 0.026 | 0.026 | 0.025 | 0.025 |
| 7.38 | 0.024 | 0.023 | 0.024 | 0.022 | 0.021 | 0.021 |
| 7.62 | 0.018 | 0.018 | 0.019 | 0.016 | 0.016 | 0.017 |
| 7.88 | 0.007 | 0.013 | 0.013 | 0.012 | 0.013 | 0.013 |
| 8.12 | 0.004 | 0.009 | 0.009 | 0.009 | 0.010 | 0.010 |
| 8.38 | 0.007 | 0.007 | 0.007 | 0.007 | 0.008 | 0.009 |
| 8.62 | 0.007 | 0.005 | 0.005 | 0.006 | 0.007 | 0.007 |
| 8.88 | 0.001 | 0.004 | 0.005 | 0.005 | 0.006 | 0.006 |
| 9.12 | 0.000 | 0.003 | 0.004 | 0.004 | 0.005 | 0.005 |
| 9.38 | 0.000 | 0.002 | 0.003 | 0.003 | 0.004 | 0.004 |
| 9.62 | 0.000 | 0.002 | 0.002 | 0.003 | 0.003 | 0.004 |
| 9.88 | 0.000 | 0.001 | 0.002 | 0.002 | 0.003 | 0.003 |
| 10.12 | 0.000 | 0.001 | 0.002 | 0.002 | 0.002 | 0.003 |
| 10.38 | 0.000 | 0.001 | 0.001 | 0.002 | 0.002 | 0.002 |
| 10.62 | 0.000 | 0.001 | 0.001 | 0.001 | 0.002 | 0.002 |
| 10.88 | 0.000 | 0.001 | 0.001 | 0.001 | 0.002 | 0.002 |
| 11.12 | 0.000 | 0.001 | 0.001 | 0.001 | 0.001 | 0.002 |
| 11.38 | 0.000 | 0.001 | 0.001 | 0.001 | 0.001 | 0.001 |
| 11.62 | 0.000 | 0.000 | 0.001 | 0.001 | 0.001 | 0.001 |
| 11.88 | 0.000 | 0.000 | 0.001 | 0.001 | 0.001 | 0.001 |
| 12.12 | 0.000 | 0.000 | 0.001 | 0.001 | 0.001 | 0.001 |
| 12.38 | 0.000 | 0.000 | 0.000 | 0.001 | 0.001 | 0.001 |
| 12.62 | 0.000 | 0.000 | 0.000 | 0.001 | 0.001 | 0.001 |
| 12.88 | 0.000 | 0.000 | 0.000 | 0.000 | 0.001 | 0.001 |
| 13.12 | 0.000 | 0.000 | 0.000 | 0.000 | 0.001 | 0.001 |
| 13.38 | 0.000 | 0.000 | 0.000 | 0.000 | 0.000 | 0.001 |

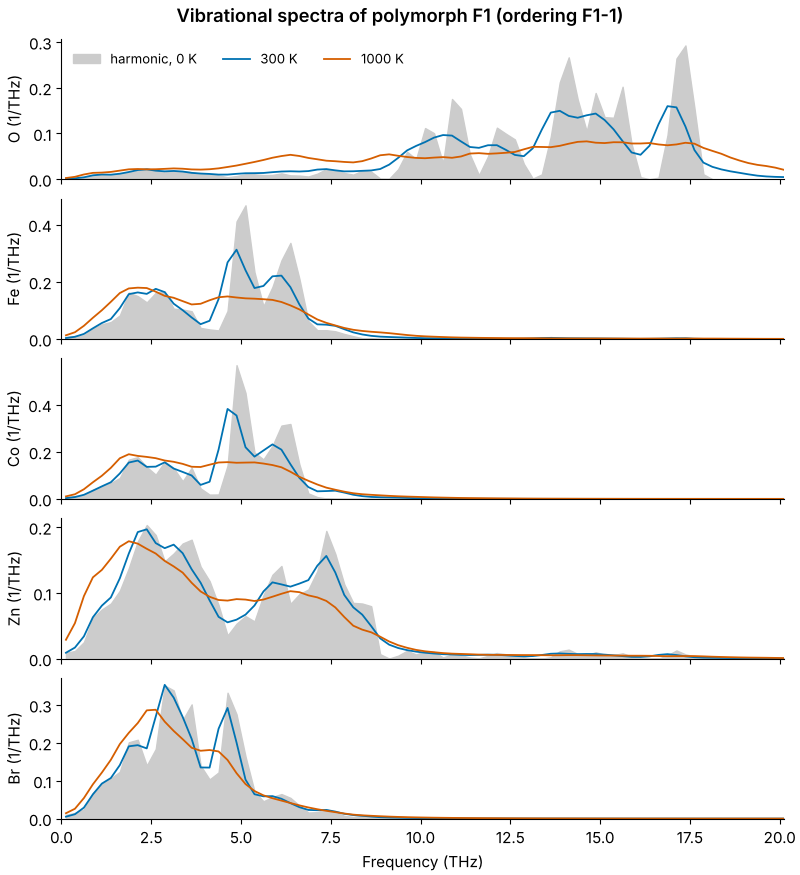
Each element's vibrational spectrum in polymorph F1 (ordering F1-1), from its velocities at 300 and 1000 K, over the harmonic spectrum of the same box at 0 K (grey). Each curve has an area of 1.

Each element's mean frequency is the first moment of its spectrum before smoothing, from 0.2 THz to a quarter above the highest harmonic mode. Broad tails count in it, so it can rise while the peaks fall. The table has it in THz, with the error from the scatter between parts of the run, and its change from the harmonic one.

| Element | Harmonic | 300 K | 475 K | 650 K | 825 K | 1000 K |
| --- | --- | --- | --- | --- | --- | --- |
| O | 13.15 | 12.90 ± 0.11 (−1.9%) | 12.70 ± 0.09 (−3.4%) | 12.48 ± 0.06 (−5.0%) | 12.38 ± 0.08 (−5.8%) | 12.21 ± 0.07 (−7.1%) |
| Fe | 4.66 | 4.60 ± 0.04 (−1.3%) | 4.50 ± 0.03 (−3.4%) | 4.49 ± 0.04 (−3.7%) | 4.39 ± 0.03 (−5.9%) | 4.41 ± 0.03 (−5.4%) |
| Co | 4.43 | 4.41 ± 0.01 (−0.4%) | 4.30 ± 0.02 (−3.0%) | 4.22 ± 0.04 (−4.7%) | 4.18 ± 0.02 (−5.6%) | 4.15 ± 0.03 (−6.5%) |
| Zn | 4.99 | 4.97 ± 0.04 (−0.3%) | 4.91 ± 0.05 (−1.5%) | 4.69 ± 0.04 (−6.0%) | 4.71 ± 0.02 (−5.5%) | 4.57 ± 0.05 (−8.4%) |
| Br | 3.55 | 3.52 ± 0.01 (−0.6%) | 3.49 ± 0.02 (−1.5%) | 3.42 ± 0.01 (−3.6%) | 3.40 ± 0.01 (−4.2%) | 3.35 ± 0.01 (−5.6%) |

In the heating the potential warned, for 9% of the configurations, that its answers are less reliable.

In the runs beside the melt the potential warned, for 34% of the configurations, that its answers are less reliable.

In the runs at fixed temperatures the potential warned, for 5% of the configurations, that its answers are less reliable.

### Over the orderings

Averaged over these orderings, with their spread and their mean error in quadrature, the volume at 300 K is 24.174 ± 0.025 Å³ per atom, the volume's expansion is 82 ± 12 × 10⁻⁶/K and the heat capacity is 3.22 ± 0.08 k per atom.

## The melt of Zn5Fe5Co5Br24O3

Classical molecular dynamics of the melt in a learned interatomic potential, with diffusion from mean squared displacements and viscosity from the Green–Kubo relation. A melt has no memory of a polymorph, so this holds for the composition. The box holds 378 atoms for 82 ps, so the melt cannot part into two liquids or lose a gas as a real one might, and diffusion in so small a box is somewhat too slow. The nuclei are classical, and the potential has no explicit electrons.

A box of 378 atoms was melted at 1600 K and drawn out into a cube. Copies were run at 1.05, 1.2 and 1.35 times 930 K, a working value that was set from the runs on polymorph F1 and is not a melting point. Each settled for 12 ps and was measured for 20 ps at zero pressure, and then ran for 50 ps at its mean volume with a weak thermostat. The time step was 2 fs.

A run is left out if it swelled to over 2.5 times the volume of the crystal at rest, as when something boils off, or if its volume drifted steadily by over 6% from the first three tenths of the measured stretch to the last three. So is any run hotter than one that swelled.

| T (K) | Volume over the crystal's | Drift (%) | Kept |
| --- | --- | --- | --- |
| 980 | 1.43 ± 0.02 | 1.3 | yes |
| 1120 | 1.48 ± 0.03 | 3.3 | yes |
| 1260 | 1.48 ± 0.02 | 2.2 | yes |

At 1120 K the volume still changed by over 3%, so the values there are rough.

### Density and heat capacity

The enthalpy is measured from the crystal at rest, whose volume is 23.69 Å³ per atom. Errors are from five blocks, and are doubled, since a melt's blocks are correlated. The density is 1.66054 × 68.250/V, where 68.250 is the mean atomic mass.

| T set (K) | T found (K) | Enthalpy (meV/atom) | V (Å³/atom) | Density (g/cm³) |
| --- | --- | --- | --- | --- |
| 980 | 989 | 372.7 ± 5.4 | 33.99 ± 0.49 | 3.334 ± 0.048 |
| 1120 | 1117 | 421.4 ± 5.8 | 35.10 ± 0.75 | 3.229 ± 0.069 |
| 1260 | 1248 | 465.8 ± 5.0 | 35.04 ± 0.48 | 3.235 ± 0.045 |

A melt that is still settling, or boiling, shows a drift. These are successive tenths of each measured stretch, as the enthalpy and V.

| Tenth | 980 K | 1120 K | 1260 K |
| --- | --- | --- | --- |
| 1 | 374.5, 32.96 | 432.8, 34.11 | 470.4, 34.47 |
| 2 | 369.6, 33.60 | 421.5, 34.15 | 461.4, 34.25 |
| 3 | 375.3, 34.09 | 419.9, 34.67 | 462.1, 34.42 |
| 4 | 373.6, 33.50 | 430.9, 34.76 | 452.8, 34.90 |
| 5 | 372.8, 34.64 | 417.0, 34.67 | 461.5, 34.87 |
| 6 | 370.9, 34.69 | 417.5, 35.94 | 469.4, 35.88 |
| 7 | 379.9, 34.43 | 426.4, 36.38 | 470.3, 36.22 |
| 8 | 382.4, 34.33 | 424.0, 36.41 | 475.8, 35.20 |
| 9 | 369.3, 34.07 | 411.1, 35.14 | 468.8, 34.78 |
| 10 | 359.1, 33.58 | 412.7, 34.73 | 465.1, 35.39 |

A straight line's slope is Σ (T − T̄) y / Σ (T − T̄)², with the temperatures found, and its error is from the points' errors or their scatter, whichever is larger. With y = ln V the expansion is 3.92/33542 = 117 ± 77 × 10⁻⁶/K, and with y the enthalpy the heat capacity is 12045/33542 = 0.3591 meV/K per atom, or 4.17 ± 0.33 k.

### Structure

g(r) is the density of one element's atoms at a distance r from another's, over their mean density. It was gathered in steps of 0.05 Å, and is printed in steps of 0.1 Å from the first that isn't empty.

At 980 K:

| r (Å) | O–O | O–Fe | O–Co | O–Zn | O–Br | Fe–Fe | Fe–Co | Fe–Zn | Fe–Br | Co–Co | Co–Zn | Co–Br | Zn–Zn | Zn–Br | Br–Br |
| --- | --- | --- | --- | --- | --- | --- | --- | --- | --- | --- | --- | --- | --- | --- | --- |
| 1.65 | 0 | 0.34 | 0.02 | 0.29 | 0 | 0 | 0 | 0 | 0 | 0 | 0 | 0 | 0 | 0 | 0 |
| 1.75 | 0 | 9.34 | 1.20 | 6.41 | 0 | 0 | 0 | 0 | 0 | 0 | 0 | 0 | 0 | 0 | 0 |
| 1.85 | 0 | 33.68 | 4.11 | 27.06 | 0 | 0 | 0 | 0 | 0 | 0 | 0 | 0 | 0 | 0 | 0 |
| 1.95 | 0 | 31.56 | 5.15 | 28.81 | 0 | 0 | 0 | 0 | 0 | 0 | 0 | 0 | 0 | 0 | 0 |
| 2.05 | 0 | 13.49 | 2.47 | 15.22 | 0 | 0 | 0 | 0 | 0.01 | 0 | 0 | 0.01 | 0 | 0.02 | 0 |
| 2.15 | 0 | 4.85 | 0.82 | 6.29 | 0 | 0 | 0 | 0 | 0.15 | 0 | 0 | 0.31 | 0 | 0.54 | 0 |
| 2.25 | 0 | 1.96 | 0.33 | 2.35 | 0 | 0 | 0.01 | 0 | 1.27 | 0 | 0 | 2.96 | 0 | 2.87 | 0 |
| 2.35 | 0.04 | 0.89 | 0.15 | 1.00 | 0 | 0.03 | 0.02 | 0 | 3.87 | 0.03 | 0 | 7.43 | 0 | 5.68 | 0 |
| 2.45 | 0.33 | 0.46 | 0.09 | 0.54 | 0 | 0.08 | 0.02 | 0.02 | 5.36 | 0.01 | 0 | 8.26 | 0.03 | 5.53 | 0 |
| 2.55 | 1.74 | 0.27 | 0.06 | 0.38 | 0 | 0.23 | 0.07 | 0.14 | 4.62 | 0.04 | 0.03 | 5.80 | 0.12 | 3.79 | 0 |
| 2.65 | 4.01 | 0.16 | 0.02 | 0.31 | 0.01 | 0.44 | 0.10 | 0.38 | 3.12 | 0.18 | 0.11 | 2.87 | 0.36 | 2.08 | 0 |
| 2.75 | 5.89 | 0.28 | 0.05 | 0.21 | 0.05 | 0.87 | 0.21 | 0.89 | 1.86 | 0.22 | 0.35 | 1.32 | 0.62 | 1.11 | 0 |
| 2.85 | 6.98 | 0.13 | 0.02 | 0.24 | 0.15 | 1.61 | 0.41 | 1.57 | 1.01 | 0.52 | 0.57 | 0.63 | 1.55 | 0.69 | 0 |
| 2.95 | 7.88 | 0.18 | 0.03 | 0.26 | 0.47 | 2.15 | 0.61 | 1.91 | 0.67 | 0.82 | 0.84 | 0.35 | 2.13 | 0.46 | 0.02 |
| 3.05 | 7.20 | 0.12 | 0.02 | 0.37 | 0.95 | 2.69 | 0.71 | 2.51 | 0.50 | 1.09 | 1.04 | 0.23 | 2.37 | 0.37 | 0.07 |
| 3.15 | 8.67 | 0.26 | 0.08 | 0.33 | 1.44 | 3.57 | 0.95 | 2.92 | 0.46 | 1.34 | 1.13 | 0.20 | 3.06 | 0.29 | 0.19 |
| 3.25 | 8.63 | 0.33 | 0.06 | 0.54 | 2.08 | 3.77 | 1.04 | 3.17 | 0.35 | 1.32 | 1.27 | 0.18 | 3.55 | 0.31 | 0.46 |
| 3.35 | 8.21 | 0.34 | 0.10 | 0.62 | 2.52 | 3.57 | 1.19 | 3.13 | 0.38 | 1.42 | 1.46 | 0.20 | 3.23 | 0.30 | 0.83 |
| 3.45 | 7.74 | 0.63 | 0.16 | 0.74 | 2.62 | 3.32 | 1.05 | 2.82 | 0.38 | 1.26 | 1.34 | 0.24 | 2.61 | 0.37 | 1.30 |
| 3.55 | 6.98 | 0.73 | 0.18 | 0.84 | 2.64 | 2.42 | 1.02 | 2.22 | 0.43 | 1.36 | 1.35 | 0.24 | 2.28 | 0.40 | 1.75 |
| 3.65 | 5.99 | 1.02 | 0.25 | 1.26 | 2.44 | 2.09 | 0.99 | 1.64 | 0.44 | 1.60 | 1.32 | 0.31 | 1.77 | 0.43 | 2.11 |
| 3.75 | 4.23 | 1.00 | 0.26 | 1.28 | 2.25 | 1.45 | 0.96 | 1.37 | 0.50 | 1.50 | 1.41 | 0.37 | 1.24 | 0.46 | 2.30 |
| 3.85 | 2.29 | 1.18 | 0.40 | 1.60 | 2.08 | 1.11 | 0.93 | 1.24 | 0.51 | 1.69 | 1.32 | 0.44 | 1.15 | 0.58 | 2.38 |
| 3.95 | 1.58 | 1.62 | 0.43 | 1.67 | 1.78 | 0.99 | 0.91 | 1.14 | 0.62 | 1.67 | 1.33 | 0.49 | 0.96 | 0.62 | 2.32 |
| 4.05 | 0.79 | 1.57 | 0.52 | 1.75 | 1.43 | 1.02 | 0.84 | 0.99 | 0.65 | 1.59 | 1.25 | 0.54 | 0.90 | 0.71 | 2.17 |
| 4.15 | 0.69 | 1.80 | 0.69 | 1.97 | 1.11 | 0.94 | 0.88 | 0.93 | 0.74 | 1.38 | 1.17 | 0.65 | 0.86 | 0.77 | 1.98 |
| 4.25 | 0.56 | 1.84 | 0.65 | 1.95 | 0.79 | 0.98 | 0.79 | 0.97 | 0.80 | 1.46 | 1.00 | 0.74 | 0.85 | 0.82 | 1.74 |
| 4.35 | 0.65 | 2.12 | 0.69 | 2.38 | 0.59 | 0.93 | 0.75 | 0.81 | 0.83 | 1.21 | 0.91 | 0.77 | 0.82 | 0.90 | 1.51 |
| 4.45 | 0.61 | 2.16 | 0.83 | 2.42 | 0.48 | 0.87 | 0.66 | 0.80 | 0.89 | 1.10 | 0.77 | 0.87 | 0.79 | 0.95 | 1.27 |
| 4.55 | 0.79 | 2.43 | 0.81 | 2.49 | 0.45 | 0.88 | 0.66 | 0.71 | 0.98 | 0.79 | 0.63 | 0.91 | 0.66 | 0.97 | 1.05 |
| 4.65 | 0.91 | 2.06 | 0.84 | 2.24 | 0.42 | 0.95 | 0.59 | 0.68 | 1.00 | 0.71 | 0.60 | 0.93 | 0.71 | 1.03 | 0.89 |
| 4.75 | 0.96 | 2.24 | 0.80 | 2.37 | 0.40 | 0.86 | 0.45 | 0.69 | 1.03 | 0.58 | 0.57 | 1.01 | 0.72 | 1.07 | 0.79 |
| 4.85 | 0.99 | 1.99 | 0.78 | 2.25 | 0.39 | 0.82 | 0.47 | 0.81 | 1.07 | 0.51 | 0.49 | 1.06 | 0.73 | 1.12 | 0.72 |
| 4.95 | 1.29 | 2.04 | 0.77 | 1.77 | 0.41 | 0.86 | 0.48 | 0.72 | 1.10 | 0.55 | 0.53 | 1.08 | 0.78 | 1.12 | 0.65 |
| 5.05 | 1.47 | 1.85 | 0.70 | 1.76 | 0.45 | 0.82 | 0.41 | 0.79 | 1.21 | 0.55 | 0.44 | 1.09 | 0.70 | 1.19 | 0.63 |
| 5.15 | 1.72 | 1.66 | 0.74 | 1.58 | 0.50 | 0.87 | 0.52 | 0.80 | 1.20 | 0.56 | 0.49 | 1.13 | 0.85 | 1.21 | 0.61 |
| 5.25 | 1.90 | 1.54 | 0.67 | 1.41 | 0.57 | 0.98 | 0.51 | 0.85 | 1.22 | 0.59 | 0.51 | 1.13 | 0.92 | 1.20 | 0.60 |
| 5.35 | 2.33 | 1.24 | 0.75 | 1.32 | 0.59 | 0.86 | 0.59 | 0.94 | 1.21 | 0.49 | 0.58 | 1.19 | 0.99 | 1.19 | 0.59 |
| 5.45 | 2.31 | 1.22 | 0.72 | 1.28 | 0.69 | 1.00 | 0.60 | 0.94 | 1.18 | 0.68 | 0.60 | 1.20 | 1.00 | 1.21 | 0.61 |
| 5.55 | 2.59 | 1.08 | 0.63 | 1.12 | 0.75 | 0.97 | 0.67 | 0.96 | 1.11 | 0.72 | 0.58 | 1.27 | 1.06 | 1.17 | 0.64 |
| 5.65 | 2.55 | 0.96 | 0.64 | 1.07 | 0.81 | 1.06 | 0.75 | 1.10 | 1.14 | 0.79 | 0.69 | 1.25 | 1.26 | 1.21 | 0.67 |
| 5.75 | 2.54 | 0.96 | 0.62 | 1.03 | 0.90 | 1.18 | 0.76 | 1.19 | 1.14 | 0.86 | 0.70 | 1.29 | 1.21 | 1.15 | 0.70 |
| 5.85 | 2.65 | 1.00 | 0.59 | 0.92 | 0.94 | 1.20 | 0.86 | 1.14 | 1.10 | 0.86 | 0.79 | 1.25 | 1.23 | 1.09 | 0.73 |
| 5.95 | 2.83 | 0.97 | 0.55 | 0.95 | 1.06 | 1.25 | 0.82 | 1.21 | 1.07 | 1.05 | 0.84 | 1.22 | 1.29 | 1.05 | 0.76 |

At 1120 K:

| r (Å) | O–O | O–Fe | O–Co | O–Zn | O–Br | Fe–Fe | Fe–Co | Fe–Zn | Fe–Br | Co–Co | Co–Zn | Co–Br | Zn–Zn | Zn–Br | Br–Br |
| --- | --- | --- | --- | --- | --- | --- | --- | --- | --- | --- | --- | --- | --- | --- | --- |
| 1.65 | 0 | 0.40 | 0.10 | 0.35 | 0 | 0 | 0 | 0 | 0 | 0 | 0 | 0 | 0 | 0 | 0 |
| 1.75 | 0 | 8.85 | 2.57 | 7.75 | 0 | 0 | 0 | 0 | 0 | 0 | 0 | 0 | 0 | 0 | 0 |
| 1.85 | 0 | 31.31 | 9.60 | 23.61 | 0 | 0 | 0 | 0 | 0 | 0 | 0 | 0 | 0 | 0 | 0 |
| 1.95 | 0 | 27.47 | 9.98 | 26.94 | 0 | 0 | 0 | 0 | 0 | 0 | 0 | 0 | 0 | 0 | 0 |
| 2.05 | 0 | 12.84 | 4.73 | 14.15 | 0 | 0 | 0 | 0 | 0.01 | 0 | 0 | 0.02 | 0 | 0.03 | 0 |
| 2.15 | 0 | 5.67 | 1.93 | 6.63 | 0 | 0 | 0 | 0 | 0.22 | 0 | 0 | 0.53 | 0 | 0.76 | 0 |
| 2.25 | 0 | 2.24 | 0.83 | 3.22 | 0 | 0 | 0.02 | 0 | 1.62 | 0 | 0 | 3.04 | 0 | 3.42 | 0 |
| 2.35 | 0.13 | 1.30 | 0.25 | 1.18 | 0 | 0.03 | 0.05 | 0.01 | 4.23 | 0.02 | 0 | 6.85 | 0.02 | 5.77 | 0 |
| 2.45 | 0.34 | 0.73 | 0.20 | 0.77 | 0 | 0.22 | 0.06 | 0.05 | 5.38 | 0.03 | 0.01 | 7.65 | 0.06 | 5.17 | 0 |
| 2.55 | 1.91 | 0.40 | 0.10 | 0.50 | 0 | 0.36 | 0.13 | 0.09 | 4.52 | 0.14 | 0.08 | 5.40 | 0.24 | 3.60 | 0 |
| 2.65 | 4.34 | 0.31 | 0.07 | 0.31 | 0.02 | 0.58 | 0.29 | 0.46 | 3.16 | 0.20 | 0.17 | 2.98 | 0.54 | 2.15 | 0 |
| 2.75 | 6.66 | 0.27 | 0.08 | 0.30 | 0.08 | 1.12 | 0.50 | 0.82 | 1.83 | 0.32 | 0.41 | 1.60 | 0.77 | 1.20 | 0 |
| 2.85 | 8.77 | 0.17 | 0.08 | 0.38 | 0.24 | 1.62 | 0.68 | 1.37 | 1.17 | 0.56 | 0.71 | 0.80 | 1.45 | 0.77 | 0 |
| 2.95 | 8.57 | 0.21 | 0.11 | 0.32 | 0.50 | 2.43 | 0.96 | 1.84 | 0.76 | 0.92 | 1.07 | 0.47 | 2.23 | 0.55 | 0.03 |
| 3.05 | 9.70 | 0.47 | 0.09 | 0.43 | 1.04 | 2.70 | 1.23 | 2.33 | 0.51 | 1.25 | 1.34 | 0.29 | 2.68 | 0.44 | 0.09 |
| 3.15 | 9.56 | 0.46 | 0.10 | 0.43 | 1.67 | 3.21 | 1.48 | 2.73 | 0.44 | 1.53 | 1.72 | 0.26 | 3.02 | 0.39 | 0.24 |
| 3.25 | 8.37 | 0.45 | 0.25 | 0.54 | 2.13 | 3.15 | 1.53 | 2.77 | 0.42 | 1.63 | 1.58 | 0.24 | 3.50 | 0.34 | 0.53 |
| 3.35 | 7.67 | 0.53 | 0.22 | 0.81 | 2.41 | 2.85 | 1.57 | 2.65 | 0.38 | 1.77 | 1.47 | 0.24 | 2.94 | 0.37 | 0.91 |
| 3.45 | 7.89 | 0.80 | 0.26 | 0.84 | 2.51 | 2.81 | 1.53 | 2.26 | 0.44 | 1.69 | 1.66 | 0.26 | 2.70 | 0.39 | 1.35 |
| 3.55 | 6.27 | 0.91 | 0.37 | 1.04 | 2.50 | 2.33 | 1.48 | 2.07 | 0.41 | 1.52 | 1.53 | 0.30 | 2.22 | 0.44 | 1.75 |
| 3.65 | 5.42 | 0.93 | 0.38 | 1.14 | 2.36 | 1.57 | 1.22 | 1.79 | 0.45 | 1.52 | 1.34 | 0.34 | 1.58 | 0.46 | 2.08 |
| 3.75 | 3.65 | 1.07 | 0.47 | 1.37 | 2.24 | 1.41 | 1.24 | 1.45 | 0.45 | 1.30 | 1.11 | 0.39 | 1.50 | 0.53 | 2.20 |
| 3.85 | 2.58 | 1.24 | 0.60 | 1.62 | 1.99 | 1.00 | 0.91 | 1.14 | 0.53 | 1.37 | 1.15 | 0.43 | 1.34 | 0.59 | 2.24 |
| 3.95 | 1.57 | 1.30 | 0.63 | 1.86 | 1.71 | 0.97 | 1.03 | 1.08 | 0.56 | 1.34 | 1.14 | 0.47 | 1.17 | 0.63 | 2.17 |
| 4.05 | 1.19 | 1.45 | 0.78 | 2.07 | 1.43 | 0.88 | 0.93 | 1.02 | 0.66 | 1.21 | 1.12 | 0.56 | 1.15 | 0.71 | 2.09 |
| 4.15 | 0.86 | 1.61 | 0.75 | 1.96 | 1.16 | 0.89 | 0.88 | 1.00 | 0.68 | 1.10 | 0.87 | 0.60 | 1.08 | 0.73 | 1.90 |
| 4.25 | 0.50 | 1.76 | 0.82 | 2.14 | 0.95 | 0.85 | 0.83 | 0.96 | 0.74 | 1.01 | 0.88 | 0.69 | 0.92 | 0.78 | 1.70 |
| 4.35 | 0.51 | 1.80 | 0.88 | 2.30 | 0.73 | 0.81 | 0.86 | 0.83 | 0.79 | 0.96 | 0.84 | 0.76 | 0.83 | 0.84 | 1.47 |
| 4.45 | 0.49 | 2.12 | 0.98 | 2.16 | 0.57 | 0.76 | 0.75 | 0.88 | 0.88 | 0.85 | 0.79 | 0.82 | 0.90 | 0.89 | 1.30 |
| 4.55 | 0.56 | 2.27 | 1.09 | 2.44 | 0.49 | 0.67 | 0.69 | 0.84 | 0.97 | 0.85 | 0.66 | 0.91 | 0.81 | 0.94 | 1.12 |
| 4.65 | 0.84 | 1.92 | 1.03 | 2.56 | 0.49 | 0.76 | 0.68 | 0.79 | 1.00 | 0.66 | 0.60 | 0.93 | 0.78 | 0.96 | 0.96 |
| 4.75 | 0.84 | 1.82 | 0.89 | 2.25 | 0.49 | 0.72 | 0.63 | 0.77 | 1.04 | 0.58 | 0.56 | 1.04 | 0.71 | 1.02 | 0.85 |
| 4.85 | 1.13 | 1.81 | 0.94 | 2.30 | 0.45 | 0.72 | 0.56 | 0.77 | 1.08 | 0.51 | 0.51 | 1.07 | 0.71 | 1.07 | 0.76 |
| 4.95 | 1.25 | 1.63 | 0.96 | 1.99 | 0.44 | 0.72 | 0.55 | 0.71 | 1.14 | 0.54 | 0.55 | 1.09 | 0.83 | 1.16 | 0.69 |
| 5.05 | 1.22 | 1.45 | 0.86 | 1.84 | 0.53 | 0.70 | 0.56 | 0.78 | 1.19 | 0.52 | 0.57 | 1.18 | 0.81 | 1.17 | 0.65 |
| 5.15 | 1.51 | 1.31 | 0.88 | 1.72 | 0.58 | 0.70 | 0.55 | 0.79 | 1.22 | 0.52 | 0.60 | 1.15 | 0.92 | 1.18 | 0.64 |
| 5.25 | 1.56 | 1.12 | 0.77 | 1.64 | 0.56 | 0.68 | 0.59 | 0.86 | 1.27 | 0.50 | 0.64 | 1.19 | 0.89 | 1.17 | 0.63 |
| 5.35 | 1.75 | 1.08 | 0.78 | 1.30 | 0.61 | 0.75 | 0.66 | 0.88 | 1.19 | 0.63 | 0.58 | 1.24 | 0.97 | 1.18 | 0.62 |
| 5.45 | 1.87 | 1.02 | 0.77 | 1.29 | 0.71 | 0.84 | 0.65 | 1.03 | 1.21 | 0.63 | 0.68 | 1.24 | 1.03 | 1.20 | 0.64 |
| 5.55 | 2.04 | 0.84 | 0.74 | 1.21 | 0.78 | 0.88 | 0.69 | 1.05 | 1.20 | 0.61 | 0.71 | 1.25 | 1.08 | 1.17 | 0.64 |
| 5.65 | 2.11 | 0.91 | 0.68 | 1.09 | 0.87 | 1.02 | 0.74 | 1.10 | 1.17 | 0.71 | 0.80 | 1.26 | 1.26 | 1.18 | 0.67 |
| 5.75 | 2.21 | 0.89 | 0.57 | 0.95 | 0.91 | 1.00 | 0.85 | 1.17 | 1.13 | 0.84 | 0.79 | 1.26 | 1.14 | 1.11 | 0.71 |
| 5.85 | 2.04 | 0.73 | 0.60 | 0.91 | 1.00 | 1.11 | 0.88 | 1.17 | 1.10 | 0.83 | 0.90 | 1.21 | 1.24 | 1.09 | 0.75 |
| 5.95 | 2.04 | 0.77 | 0.59 | 0.96 | 1.07 | 1.11 | 0.90 | 1.17 | 1.08 | 0.94 | 0.94 | 1.20 | 1.30 | 1.04 | 0.78 |

At 1260 K:

| r (Å) | O–O | O–Fe | O–Co | O–Zn | O–Br | Fe–Fe | Fe–Co | Fe–Zn | Fe–Br | Co–Co | Co–Zn | Co–Br | Zn–Zn | Zn–Br | Br–Br |
| --- | --- | --- | --- | --- | --- | --- | --- | --- | --- | --- | --- | --- | --- | --- | --- |
| 1.65 | 0 | 0.50 | 0.25 | 0.35 | 0 | 0 | 0 | 0 | 0 | 0 | 0 | 0 | 0 | 0 | 0 |
| 1.75 | 0 | 12.97 | 4.25 | 6.58 | 0 | 0 | 0 | 0 | 0 | 0 | 0 | 0 | 0 | 0 | 0 |
| 1.85 | 0 | 32.00 | 13.17 | 19.38 | 0 | 0 | 0 | 0 | 0 | 0 | 0 | 0 | 0 | 0 | 0 |
| 1.95 | 0 | 28.22 | 12.66 | 17.83 | 0 | 0 | 0 | 0 | 0 | 0 | 0 | 0 | 0 | 0 | 0 |
| 2.05 | 0 | 13.93 | 7.33 | 9.86 | 0 | 0 | 0 | 0 | 0.02 | 0 | 0 | 0.04 | 0 | 0.10 | 0 |
| 2.15 | 0 | 5.15 | 2.94 | 3.87 | 0 | 0 | 0.01 | 0 | 0.28 | 0 | 0 | 0.66 | 0 | 1.10 | 0 |
| 2.25 | 0 | 2.14 | 1.54 | 1.77 | 0 | 0.02 | 0.03 | 0 | 1.77 | 0 | 0 | 3.19 | 0 | 3.81 | 0 |
| 2.35 | 0.04 | 0.97 | 0.54 | 1.05 | 0 | 0.06 | 0.03 | 0 | 3.80 | 0.11 | 0.01 | 6.12 | 0.01 | 5.77 | 0 |
| 2.45 | 0.57 | 0.46 | 0.28 | 0.49 | 0 | 0.15 | 0.12 | 0.05 | 4.83 | 0.10 | 0.04 | 6.71 | 0.03 | 5.17 | 0 |
| 2.55 | 1.56 | 0.36 | 0.19 | 0.28 | 0 | 0.37 | 0.19 | 0.17 | 4.19 | 0.22 | 0.11 | 4.91 | 0.08 | 3.66 | 0 |
| 2.65 | 2.95 | 0.20 | 0.16 | 0.28 | 0.03 | 0.72 | 0.35 | 0.44 | 3.00 | 0.40 | 0.28 | 2.89 | 0.27 | 2.14 | 0 |
| 2.75 | 4.83 | 0.16 | 0.11 | 0.27 | 0.11 | 1.09 | 0.59 | 0.73 | 1.97 | 0.66 | 0.60 | 1.67 | 0.43 | 1.38 | 0 |
| 2.85 | 5.54 | 0.13 | 0.10 | 0.21 | 0.35 | 1.74 | 0.78 | 1.21 | 1.25 | 0.94 | 0.84 | 0.95 | 0.75 | 0.82 | 0.01 |
| 2.95 | 5.53 | 0.20 | 0.14 | 0.29 | 0.74 | 2.51 | 1.23 | 1.67 | 0.87 | 1.25 | 1.15 | 0.57 | 1.07 | 0.63 | 0.05 |
| 3.05 | 6.00 | 0.25 | 0.12 | 0.20 | 1.14 | 2.76 | 1.51 | 1.86 | 0.63 | 1.34 | 1.34 | 0.40 | 1.49 | 0.50 | 0.14 |
| 3.15 | 5.36 | 0.23 | 0.18 | 0.29 | 1.94 | 2.82 | 1.53 | 2.17 | 0.51 | 1.50 | 1.54 | 0.30 | 1.48 | 0.41 | 0.31 |
| 3.25 | 5.06 | 0.26 | 0.22 | 0.45 | 2.26 | 3.07 | 1.63 | 2.32 | 0.48 | 1.75 | 1.71 | 0.29 | 1.51 | 0.39 | 0.59 |
| 3.35 | 4.83 | 0.35 | 0.30 | 0.48 | 2.48 | 3.49 | 1.63 | 2.12 | 0.48 | 1.66 | 1.74 | 0.31 | 1.67 | 0.40 | 0.98 |
| 3.45 | 4.88 | 0.43 | 0.31 | 0.48 | 2.53 | 2.49 | 1.78 | 1.97 | 0.45 | 1.59 | 1.59 | 0.31 | 1.53 | 0.38 | 1.41 |
| 3.55 | 4.54 | 0.63 | 0.36 | 0.60 | 2.53 | 2.39 | 1.52 | 1.89 | 0.48 | 1.35 | 1.42 | 0.36 | 1.56 | 0.44 | 1.72 |
| 3.65 | 3.77 | 0.67 | 0.61 | 0.65 | 2.34 | 1.91 | 1.38 | 1.51 | 0.53 | 1.29 | 1.32 | 0.37 | 1.44 | 0.43 | 1.95 |
| 3.75 | 2.93 | 0.88 | 0.52 | 0.93 | 2.26 | 1.46 | 1.12 | 1.33 | 0.56 | 1.24 | 1.17 | 0.40 | 1.30 | 0.50 | 2.10 |
| 3.85 | 2.09 | 0.99 | 0.66 | 1.05 | 2.07 | 1.15 | 1.02 | 1.30 | 0.58 | 1.31 | 1.06 | 0.50 | 1.15 | 0.53 | 2.10 |
| 3.95 | 1.34 | 1.08 | 0.82 | 1.09 | 1.81 | 1.12 | 0.99 | 1.14 | 0.62 | 1.33 | 1.08 | 0.51 | 1.11 | 0.59 | 2.11 |
| 4.05 | 0.77 | 1.20 | 0.83 | 1.23 | 1.62 | 0.93 | 0.86 | 1.01 | 0.69 | 1.23 | 1.09 | 0.59 | 1.11 | 0.65 | 1.97 |
| 4.15 | 0.43 | 1.43 | 0.85 | 1.30 | 1.25 | 0.83 | 0.94 | 1.02 | 0.73 | 1.24 | 0.96 | 0.63 | 1.04 | 0.72 | 1.82 |
| 4.25 | 0.47 | 1.51 | 0.92 | 1.52 | 1.00 | 0.88 | 0.81 | 0.89 | 0.77 | 1.26 | 0.85 | 0.69 | 1.06 | 0.74 | 1.64 |
| 4.35 | 0.44 | 1.52 | 0.92 | 1.52 | 0.87 | 0.84 | 0.79 | 0.89 | 0.84 | 0.91 | 0.80 | 0.79 | 0.90 | 0.79 | 1.46 |
| 4.45 | 0.45 | 1.57 | 1.02 | 1.70 | 0.68 | 0.90 | 0.75 | 0.89 | 0.91 | 0.87 | 0.73 | 0.83 | 0.82 | 0.89 | 1.28 |
| 4.55 | 0.52 | 1.58 | 1.08 | 1.67 | 0.55 | 0.80 | 0.69 | 0.83 | 0.95 | 0.82 | 0.68 | 0.89 | 0.88 | 0.94 | 1.11 |
| 4.65 | 0.51 | 1.64 | 1.13 | 1.75 | 0.52 | 0.78 | 0.70 | 0.80 | 1.02 | 0.79 | 0.63 | 0.92 | 0.80 | 0.94 | 0.98 |
| 4.75 | 0.52 | 1.70 | 1.20 | 1.62 | 0.48 | 0.73 | 0.69 | 0.71 | 1.07 | 0.59 | 0.62 | 0.99 | 0.82 | 1.01 | 0.87 |
| 4.85 | 0.56 | 1.50 | 1.01 | 1.58 | 0.46 | 0.71 | 0.61 | 0.70 | 1.13 | 0.60 | 0.57 | 1.06 | 0.74 | 1.07 | 0.79 |
| 4.95 | 0.66 | 1.44 | 1.06 | 1.65 | 0.50 | 0.72 | 0.62 | 0.78 | 1.16 | 0.57 | 0.57 | 1.12 | 0.75 | 1.09 | 0.72 |
| 5.05 | 0.89 | 1.49 | 0.92 | 1.46 | 0.50 | 0.86 | 0.60 | 0.76 | 1.17 | 0.55 | 0.57 | 1.20 | 0.70 | 1.15 | 0.70 |
| 5.15 | 0.94 | 1.34 | 0.91 | 1.49 | 0.52 | 0.72 | 0.67 | 0.81 | 1.23 | 0.58 | 0.63 | 1.21 | 0.79 | 1.17 | 0.67 |
| 5.25 | 0.95 | 1.23 | 0.91 | 1.36 | 0.57 | 0.80 | 0.68 | 0.80 | 1.23 | 0.62 | 0.62 | 1.24 | 0.79 | 1.19 | 0.68 |
| 5.35 | 0.99 | 1.12 | 0.79 | 1.37 | 0.60 | 0.77 | 0.68 | 0.82 | 1.20 | 0.65 | 0.68 | 1.24 | 0.85 | 1.20 | 0.66 |
| 5.45 | 1.36 | 1.07 | 0.84 | 1.18 | 0.66 | 0.92 | 0.76 | 0.83 | 1.17 | 0.70 | 0.76 | 1.24 | 0.82 | 1.19 | 0.68 |
| 5.55 | 1.57 | 0.95 | 0.77 | 1.08 | 0.76 | 0.89 | 0.78 | 0.88 | 1.17 | 0.74 | 0.77 | 1.27 | 1.00 | 1.21 | 0.70 |
| 5.65 | 1.35 | 0.98 | 0.74 | 1.05 | 0.80 | 0.93 | 0.79 | 0.99 | 1.11 | 0.78 | 0.80 | 1.25 | 1.01 | 1.19 | 0.71 |
| 5.75 | 1.58 | 0.88 | 0.68 | 0.93 | 0.88 | 0.93 | 0.86 | 0.98 | 1.14 | 0.71 | 0.83 | 1.21 | 1.10 | 1.12 | 0.72 |
| 5.85 | 1.62 | 0.88 | 0.63 | 0.91 | 0.95 | 0.97 | 0.90 | 1.10 | 1.12 | 0.86 | 0.90 | 1.20 | 1.04 | 1.09 | 0.76 |
| 5.95 | 1.44 | 0.87 | 0.64 | 0.90 | 1.03 | 1.06 | 0.93 | 1.10 | 1.03 | 0.93 | 0.88 | 1.17 | 1.16 | 1.09 | 0.81 |

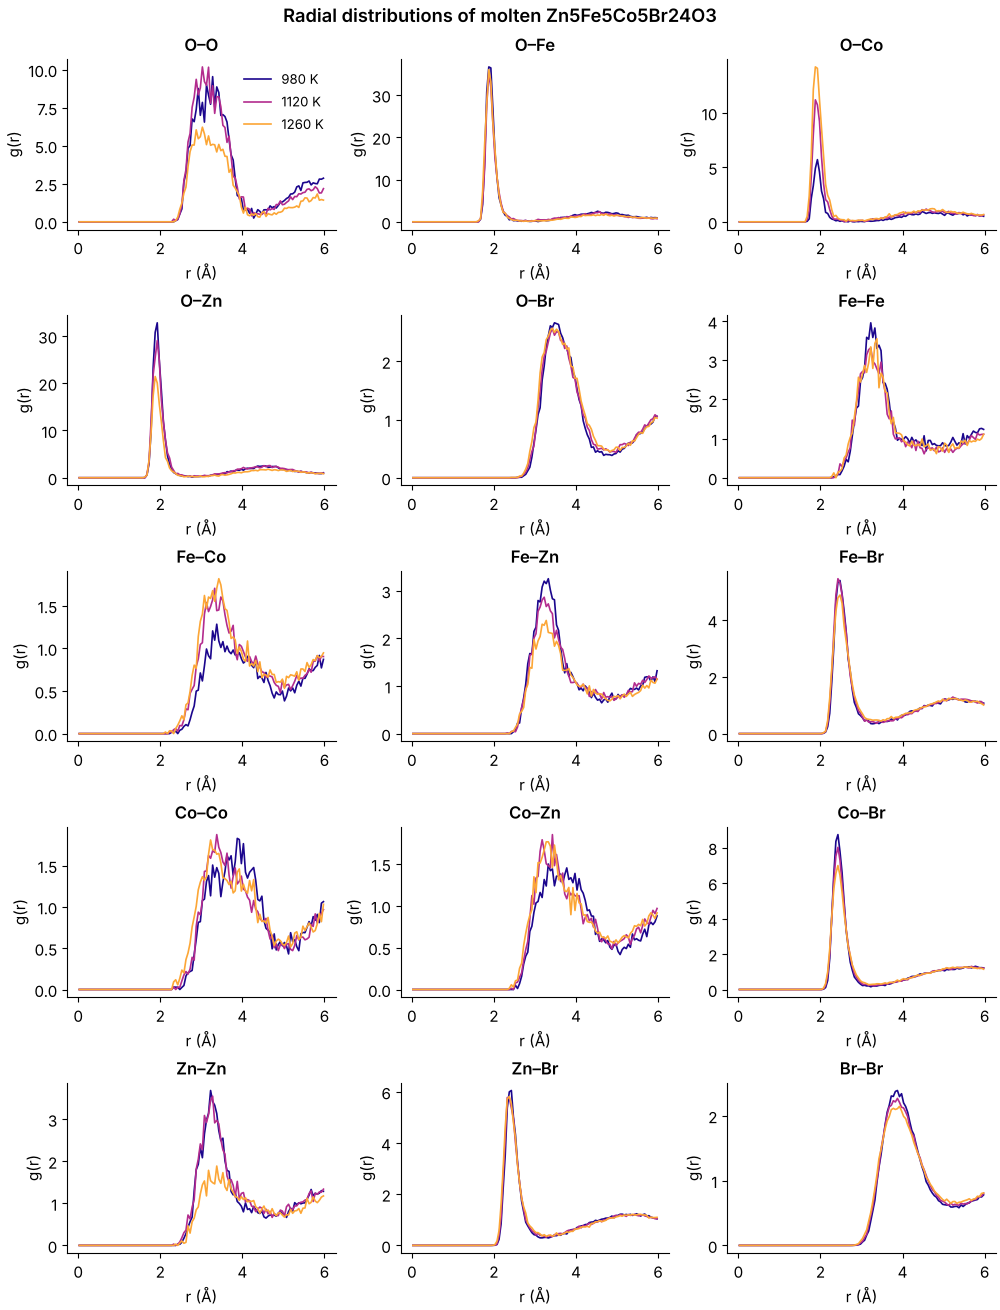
The radial distribution of each pair of elements in molten Zn5Fe5Co5Br24O3, at 980, 1120 and 1260 K.

The number of neighbours is the integral of 4πr²ρ g(r) out to the minimum after the first peak, on the finer steps. A peak under 0.8 doesn't count, and a pair is left out unless g(r), smoothed, then falls to under 1 and under 0.6 of the peak within the range gathered.

| T (K) | Pair | Peak (Å) | Height | Minimum (Å) | Of the second round the first | Of the first round the second |
| --- | --- | --- | --- | --- | --- | --- |
| 980 | O–O | 3.28 | 9.5 | 4.30 | 2.54 | 2.54 |
| 1120 | O–O | 3.03 | 10.2 | 4.45 | 2.61 | 2.61 |
| 1260 | O–O | 3.03 | 6.2 | 4.40 | 1.73 | 1.73 |
| 980 | O–Fe | 1.88 | 36.6 | 2.95 | 1.62 | 0.97 |
| 1120 | O–Fe | 1.88 | 35.0 | 2.90 | 1.50 | 0.90 |
| 1260 | O–Fe | 1.88 | 36.0 | 2.85 | 1.56 | 0.93 |
| 980 | O–Co | 1.93 | 5.7 | 2.90 | 0.25 | 0.15 |
| 1120 | O–Co | 1.88 | 11.2 | 2.65 | 0.49 | 0.29 |
| 1260 | O–Co | 1.88 | 14.2 | 2.85 | 0.71 | 0.43 |
| 980 | O–Zn | 1.93 | 32.8 | 2.80 | 1.51 | 0.90 |
| 1120 | O–Zn | 1.93 | 29.0 | 2.80 | 1.42 | 0.85 |
| 1260 | O–Zn | 1.88 | 21.4 | 2.85 | 1.02 | 0.61 |
| 980 | O–Br | 3.48 | 2.7 | 4.80 | 7.85 | 0.98 |
| 1120 | O–Br | 3.43 | 2.6 | 4.90 | 8.01 | 1.00 |
| 1260 | O–Br | 3.43 | 2.6 | 4.85 | 8.41 | 1.05 |
| 980 | Fe–Fe | 3.23 | 4.0 | 4.90 | 2.19 | 2.19 |
| 1120 | Fe–Fe | 3.23 | 3.3 | 5.15 | 2.09 | 2.09 |
| 1260 | Fe–Fe | 3.38 | 3.6 | 4.80 | 1.91 | 1.91 |
| 980 | Fe–Co | 3.38 | 1.3 | 5.05 | 1.18 | 1.18 |
| 1120 | Fe–Co | 3.33 | 1.7 | 4.95 | 1.36 | 1.36 |
| 1260 | Fe–Co | 3.43 | 1.8 | 4.95 | 1.44 | 1.44 |
| 980 | Fe–Zn | 3.33 | 3.3 | 4.65 | 1.77 | 1.77 |
| 1120 | Fe–Zn | 3.23 | 2.9 | 4.95 | 1.87 | 1.87 |
| 1260 | Fe–Zn | 3.28 | 2.4 | 4.80 | 1.62 | 1.62 |
| 980 | Fe–Br | 2.48 | 5.4 | 3.35 | 3.29 | 0.69 |
| 1120 | Fe–Br | 2.43 | 5.5 | 3.35 | 3.32 | 0.69 |
| 1260 | Fe–Br | 2.48 | 4.9 | 3.50 | 3.44 | 0.72 |
| 980 | Co–Co | 3.88 | 1.8 | 5.10 | 1.76 | 1.76 |
| 1120 | Co–Co | 3.38 | 1.9 | 5.20 | 1.66 | 1.66 |
| 1260 | Co–Co | 3.23 | 1.8 | 5.05 | 1.64 | 1.64 |
| 980 | Co–Zn | 3.33 | 1.5 | 5.10 | 1.51 | 1.51 |
| 1120 | Co–Zn | 3.18 | 1.8 | 4.90 | 1.37 | 1.37 |
| 1260 | Co–Zn | 3.33 | 1.8 | 4.95 | 1.43 | 1.43 |
| 980 | Co–Br | 2.43 | 8.7 | 3.25 | 3.97 | 0.83 |
| 1120 | Co–Br | 2.43 | 8.0 | 3.30 | 3.85 | 0.80 |
| 1260 | Co–Br | 2.43 | 7.0 | 3.25 | 3.67 | 0.77 |
| 980 | Zn–Zn | 3.23 | 3.7 | 4.65 | 1.74 | 1.74 |
| 1120 | Zn–Zn | 3.28 | 3.5 | 4.80 | 1.90 | 1.90 |
| 1260 | Zn–Zn | 3.38 | 1.9 | 5.05 | 1.63 | 1.63 |
| 980 | Zn–Br | 2.43 | 6.0 | 3.25 | 3.10 | 0.65 |
| 1120 | Zn–Br | 2.33 | 5.8 | 3.30 | 3.15 | 0.66 |
| 1260 | Zn–Br | 2.38 | 5.8 | 3.30 | 3.32 | 0.69 |
| 980 | Br–Br | 3.88 | 2.4 | 5.30 | 10.17 | 10.17 |
| 1120 | Br–Br | 3.88 | 2.3 | 5.35 | 10.07 | 10.07 |
| 1260 | Br–Br | 3.93 | 2.1 | 5.35 | 10.04 | 10.04 |

### Diffusion

The mean squared displacement of O, in Å²:

| Time (ps) | 980 K | 1120 K | 1260 K |
| --- | --- | --- | --- |
| 0.1 | 0.20 | 0.23 | 0.27 |
| 0.2 | 0.30 | 0.36 | 0.44 |
| 0.3 | 0.41 | 0.51 | 0.63 |
| 0.4 | 0.51 | 0.65 | 0.81 |
| 0.7 | 0.72 | 0.99 | 1.28 |
| 1.2 | 0.99 | 1.47 | 1.97 |
| 1.9 | 1.25 | 2.01 | 2.80 |
| 3.1 | 1.56 | 2.86 | 4.06 |
| 5.0 | 2.17 | 4.17 | 5.81 |
| 7.5 | 2.94 | 6.02 | 7.84 |
| 10.0 | 3.82 | 7.77 | 9.92 |
| 12.5 | 4.90 | 9.56 | 12.06 |
| 15.0 | 5.65 | 11.36 | 14.12 |
| 17.5 | 6.45 | 13.05 | 16.17 |
| 20.0 | 7.68 | 16.18 | 17.85 |

The mean squared displacement of Fe, in Å²:

| Time (ps) | 980 K | 1120 K | 1260 K |
| --- | --- | --- | --- |
| 0.1 | 0.23 | 0.26 | 0.30 |
| 0.2 | 0.49 | 0.58 | 0.70 |
| 0.3 | 0.72 | 0.86 | 1.05 |
| 0.4 | 0.88 | 1.09 | 1.35 |
| 0.7 | 1.29 | 1.71 | 2.17 |
| 1.2 | 1.83 | 2.57 | 3.40 |
| 1.9 | 2.38 | 3.55 | 4.91 |
| 3.1 | 3.17 | 5.11 | 7.24 |
| 5.0 | 4.43 | 7.61 | 10.52 |
| 7.5 | 6.03 | 10.73 | 15.00 |
| 10.0 | 7.55 | 14.13 | 19.38 |
| 12.5 | 9.31 | 17.07 | 23.51 |
| 15.0 | 10.81 | 19.39 | 27.42 |
| 17.5 | 12.53 | 21.90 | 30.17 |
| 20.0 | 14.38 | 25.45 | 32.77 |

The mean squared displacement of Co, in Å²:

| Time (ps) | 980 K | 1120 K | 1260 K |
| --- | --- | --- | --- |
| 0.1 | 0.20 | 0.23 | 0.28 |
| 0.2 | 0.45 | 0.52 | 0.63 |
| 0.3 | 0.66 | 0.78 | 0.94 |
| 0.4 | 0.82 | 0.98 | 1.21 |
| 0.7 | 1.26 | 1.58 | 1.97 |
| 1.2 | 1.79 | 2.43 | 3.10 |
| 1.9 | 2.36 | 3.41 | 4.47 |
| 3.1 | 3.19 | 4.95 | 6.66 |
| 5.0 | 4.56 | 7.17 | 10.19 |
| 7.5 | 6.22 | 9.86 | 14.47 |
| 10.0 | 7.64 | 12.28 | 18.95 |
| 12.5 | 9.14 | 14.58 | 23.04 |
| 15.0 | 10.57 | 17.17 | 27.04 |
| 17.5 | 12.09 | 19.75 | 30.09 |
| 20.0 | 13.46 | 22.24 | 33.80 |

The mean squared displacement of Zn, in Å²:

| Time (ps) | 980 K | 1120 K | 1260 K |
| --- | --- | --- | --- |
| 0.1 | 0.21 | 0.25 | 0.28 |
| 0.2 | 0.48 | 0.58 | 0.69 |
| 0.3 | 0.69 | 0.86 | 1.05 |
| 0.4 | 0.85 | 1.08 | 1.34 |
| 0.7 | 1.24 | 1.65 | 2.19 |
| 1.2 | 1.75 | 2.49 | 3.48 |
| 1.9 | 2.31 | 3.49 | 5.04 |
| 3.1 | 3.09 | 5.09 | 7.38 |
| 5.0 | 4.20 | 7.43 | 10.66 |
| 7.5 | 5.70 | 10.66 | 14.88 |
| 10.0 | 7.22 | 13.74 | 19.14 |
| 12.5 | 8.57 | 16.86 | 23.59 |
| 15.0 | 9.74 | 20.36 | 27.93 |
| 17.5 | 10.65 | 23.74 | 31.98 |
| 20.0 | 11.84 | 27.43 | 36.16 |

The mean squared displacement of Br, in Å²:

| Time (ps) | 980 K | 1120 K | 1260 K |
| --- | --- | --- | --- |
| 0.1 | 0.21 | 0.25 | 0.28 |
| 0.2 | 0.55 | 0.63 | 0.74 |
| 0.3 | 0.85 | 0.99 | 1.17 |
| 0.4 | 1.08 | 1.29 | 1.54 |
| 0.7 | 1.63 | 2.05 | 2.55 |
| 1.2 | 2.28 | 3.09 | 4.01 |
| 1.9 | 2.96 | 4.30 | 5.78 |
| 3.1 | 3.93 | 6.23 | 8.53 |
| 5.0 | 5.57 | 9.09 | 12.64 |
| 7.5 | 7.50 | 12.51 | 17.99 |
| 10.0 | 9.30 | 15.91 | 23.53 |
| 12.5 | 11.13 | 19.16 | 28.71 |
| 15.0 | 12.80 | 22.40 | 34.03 |
| 17.5 | 14.64 | 25.80 | 38.85 |
| 20.0 | 16.36 | 29.39 | 43.81 |

D is a sixth of the slope between a tenth and four tenths of the run, with an error from resampling the atoms. The table has it in 10⁻⁵ cm²/s, which is a tenth of an Å²/ps.

| Element | 980 K | 1120 K | 1260 K |
| --- | --- | --- | --- |
| O | 0.60 ± 0.06 | 1.28 ± 0.17 | 1.36 ± 0.17 |
| Fe | 1.10 ± 0.11 | 1.93 ± 0.19 | 2.50 ± 0.29 |
| Co | 0.98 ± 0.09 | 1.66 ± 0.16 | 2.62 ± 0.24 |
| Zn | 0.84 ± 0.08 | 2.21 ± 0.29 | 2.84 ± 0.24 |
| Br | 1.19 ± 0.05 | 2.24 ± 0.11 | 3.47 ± 0.15 |

### Ionic conductivity

If the ions moved independently with their nominal charges, σ would be Σ N q² D / (V kT), which is 16.02 S/cm when q is in e, D in Å²/ps, V in Å³ and kT in eV. At 980 K that is 16.02 × (27 × 2² × 0.0604 + 45 × 2² × 0.1097 + 45 × 2² × 0.0985 + 45 × 2² × 0.0842 + 216 × 1² × 0.1194)/(12848 × 0.0844) = 1.25 S/cm. Ions that are bound in a complex move together and carry less. So the second value uses the growth of the squared total dipole, Σ q r, between 1 and 3 ps, in the place of 6 t Σ N q² D. Its error is from five blocks.

| T (K) | Independent (S/cm) | Dipole's growth over 6 t V (e²/Å ps) | Together (S/cm) |
| --- | --- | --- | --- |
| 980 | 1.25 ± 0.05 | 2.58e-3 ± 5.41e-4 | 0.49 ± 0.10 |
| 1120 | 2.09 ± 0.09 | 3.28e-3 ± 6.62e-4 | 0.54 ± 0.11 |
| 1260 | 2.60 ± 0.10 | 6.21e-3 ± 1.26e-3 | 0.92 ± 0.19 |

### Viscosity

The viscosity is V/kT times the integral of a shear stress's correlation with itself. Five independent shear stresses were followed, each in two halves of the run, and the error is the standard error of those ten. The table has the integral in mPa s against its upper limit.

| Limit (ps) | 980 K | 1120 K | 1260 K |
| --- | --- | --- | --- |
| 0.2 | 1.02 ± 0.06 | 0.86 ± 0.05 | 0.83 ± 0.04 |
| 0.4 | 1.33 ± 0.13 | 1.05 ± 0.12 | 1.03 ± 0.07 |
| 0.6 | 1.64 ± 0.19 | 1.28 ± 0.18 | 1.15 ± 0.11 |
| 0.8 | 1.90 ± 0.27 | 1.45 ± 0.22 | 1.26 ± 0.14 |
| 1.0 | 2.20 ± 0.33 | 1.62 ± 0.28 | 1.34 ± 0.17 |
| 1.2 | 2.41 ± 0.38 | 1.75 ± 0.34 | 1.38 ± 0.20 |
| 1.4 | 2.63 ± 0.46 | 1.90 ± 0.40 | 1.42 ± 0.24 |
| 1.6 | 2.82 ± 0.52 | 2.01 ± 0.48 | 1.46 ± 0.25 |
| 1.8 | 2.98 ± 0.59 | 2.16 ± 0.55 | 1.51 ± 0.28 |
| 2.0 | 3.21 ± 0.65 | 2.26 ± 0.61 | 1.56 ± 0.29 |
| 2.2 | 3.35 ± 0.73 | 2.31 ± 0.67 | 1.63 ± 0.32 |
| 2.4 | 3.41 ± 0.79 | 2.42 ± 0.71 | 1.72 ± 0.34 |
| 2.6 | 3.53 ± 0.87 | 2.51 ± 0.75 | 1.79 ± 0.37 |
| 2.8 | 3.69 ± 0.95 | 2.56 ± 0.80 | 1.82 ± 0.38 |
| 3.0 | 3.84 ± 1.02 | 2.69 ± 0.87 | 1.82 ± 0.39 |
| 3.2 | 3.93 ± 1.10 | 2.82 ± 0.94 | 1.79 ± 0.40 |
| 3.4 | 4.04 ± 1.15 | 2.89 ± 1.01 | 1.76 ± 0.40 |
| 3.6 | 4.18 ± 1.23 | 3.04 ± 1.07 | 1.72 ± 0.40 |
| 3.8 | 4.37 ± 1.29 | 3.08 ± 1.12 | 1.72 ± 0.39 |
| 4.0 | 4.56 ± 1.34 | 3.14 ± 1.17 | 1.62 ± 0.39 |

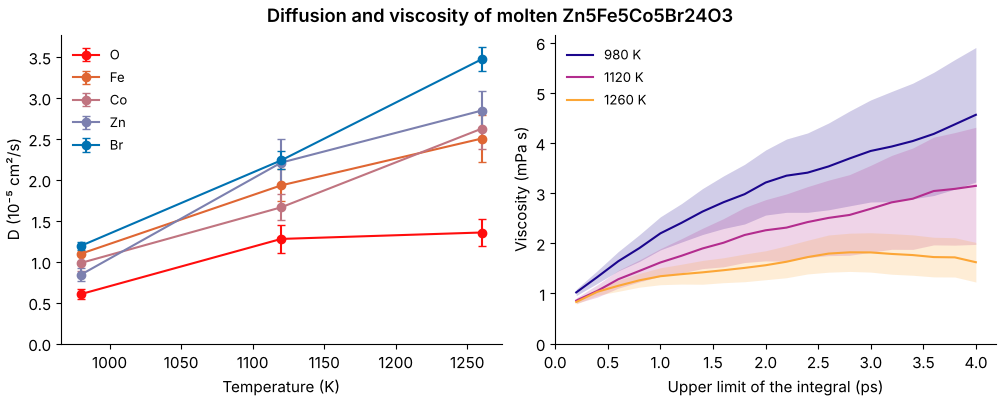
Each element's diffusion coefficient in molten Zn5Fe5Co5Br24O3 against temperature (left), and the Green–Kubo integral of its shear stress with its standard error (right). Its noise grows with the limit, so a viscosity is read from the first stretch that rises by under 15%, if there is one, and leaves out any later drift.

Noise grows with the limit, so the value taken is the mean over the first stretch, from 0.6, 1, 1.4 or 2 ps to twice that, in which the integral rises by under 15%. Half that stretch's change is added to its error in quadrature. Failing such a stretch the last is used, and gives only a lower limit if the rise is larger than the error. At 980 K it is over 3.83 ± 1.21 mPa s, from 2 to 4 ps. At 1120 K it is 2.70 ± 0.99 mPa s, from 2 to 4 ps. At 1260 K it is 1.72 ± 0.37 mPa s, from 2 to 4 ps.

## Valence photoemission of Zn5Fe5Co5Br24O3, polymorph F1

An X-ray ejects a valence electron from close to a nucleus, where its orbital is much as in the free atom. So the spectrum is the density of filled states, with each element's s, p, d and f parts weighted by that atomic shell's cross-section: I(E) = Σ (σ/s) × D(E), with s the share that is explained below. The weights fall at different rates as the photons harden, so two photon energies tell the orbitals apart.

The states are from r²SCAN+U, at a cutoff of 500 eV, on the structure that r²SCAN+rVV10 relaxed, and are repeated in LAK, a meta-GGA of another design, for an error bar. Their energies are Kohn–Sham levels, which put localised bands at too small a binding energy. Spin–orbit splitting, satellites, lifetimes and the angle of emission are left out. Spectra are broadened to 0.6 eV at half height.

A cross-section is for a whole electron, while D(E) counts only the part of each state that lies inside the atoms' spheres. So each cross-section is divided by the share of the free atom's orbital that lies inside the same sphere. That is rough where the share is small, as for a cation's empty outer shells.

Nothing bound by more than 34 eV is shown.

Orderings of polymorph F1: F1-431, P1, 42 atoms, standing for orderings with 66% of the polymorph's weight at 300 K; F1-1, P1, 42 atoms, standing for orderings with 30% of the polymorph's weight at 300 K. Taken as metals: FeBr2, Fe3O4, Co.

Spins in F1-431 are parallel (ferromagnetic), as relaxed, which need not be the lowest order; in F1-1 are collinear and opposed, the lowest order found in this cell; in CoBr2 are parallel (ferromagnetic), as relaxed, which need not be the lowest order; in FeBr2 are parallel (ferromagnetic), as relaxed, which need not be the lowest order; in Fe3O4 are parallel (ferromagnetic), as relaxed, which need not be the lowest order; in Co are parallel (ferromagnetic), as relaxed, which need not be the lowest order. The atoms of F1-1 stay where they were relaxed with parallel spins, and ± leaves out relaxing them again. U − J is 2.1 eV on Fe (set by HSE06's moment) and 2.3 eV on Co (set by HSE06's moment), in r²SCAN and LAK alike. The orbitals' filling isn't controlled, so a shell that can be filled in several ways need not be in the lowest, or in the same one in every run. There is no Hubbard U in FeBr2, Fe3O4 and Co, since metals and phases without spin get none, so a comparison between a phase with it and one without mixes two methods, which ± leaves out.

For reference, ZnBr2, CoBr2, FeBr2, Fe3O4 and Co are relaxed in the same way and put through the same calculation, but for the U. They made up the lowest mixture of competing phases at 0 K in the learned potential of the structure search. DFT may favour another mixture, so a sample that split could hold other phases, with other spectra.

The cross-sections are calculated for free atoms in their ground configurations, in the Hartree–Fock–Slater model, without relativity. For each electron of a shell l they are σ = (4π²αω/3)[l R(l − 1)² + (l + 1) R(l + 1)²]/(2l + 1), with R the radial dipole integral to the continuum. Each orbital is given the cross-section of the element's outermost shell of that kind. Where the filled s or p shell beneath is in the valence too, states within 6 eV of that deep band's peak are given the deep shell's cross-section instead. A d or f part with no such shell in the valence is mostly the neighbours' tails, and gets no weight.

| Shell | Level in the free atom (eV) | Barns per electron at 1.5 keV | Barns per electron at 6 keV | Radius set for the sphere (Å) | Share inside it |
| --- | --- | --- | --- | --- | --- |
| O 2s | -29.2 | 934 | 18.3 | 0.85 | 0.85 |
| O 2p | -14.2 | 63.5 | 0.31 | 0.85 | 0.778 |
| Fe 4s | -7.4 | 330 | 16.4 | 1.32 | 0.387 |
| Fe 4p | -3.6 | 87.4 | 1.55 | 1.32 | 0.124 |
| Fe 3d | -13.1 | 379 | 1.48 | 1.32 | 0.974 |
| Co 4s | -7.7 | 350 | 17.8 | 1.26 | 0.376 |
| Co 4p | -3.7 | 93.3 | 1.74 | 1.26 | 0.116 |
| Co 3d | -14.2 | 506 | 2.09 | 1.26 | 0.975 |
| Zn 4s | -8.4 | 408 | 22.3 | 1.22 | 0.432 |
| Zn 4p | -3.8 | 107 | 2.31 | 1.22 | 0.129 |
| Zn 3d | -17.1 | 1080 | 5.15 | 1.22 | 0.985 |
| Br 4s | -23.4 | 1240 | 75.1 | 1.2 | 0.854 |
| Br 4p | -11.2 | 868 | 23.5 | 1.2 | 0.684 |

### Zn5Fe5Co5Br24O3, polymorph F1, ordering F1-431

In r²SCAN+U, on a 5×5×1 mesh, the highest filled level is at 2.0923 eV. The settings and the last cycles are below, and then, as a sample of VASP's projections, those of the highest filled band of spin up at the first k-point. The atoms are 3 O, 5 Fe, 5 Co, 5 Zn, 24 Br, in that order.

```
ENCUT = 500
ISMEAR = 0
SIGMA = 0.03
ISPIN = 2
LDAU = True
LDAUL = -1 2 2 -1 -1
LDAUU = 0.0 2.1 2.3 0.0 0.0
METAGGA = R2SCAN
LORBIT = 1
RWIGS = 0.85 1.32 1.26 1.22 1.2

       N       E                     dE             d eps       ncg     rms          rms(c)
DAV:  44    -0.558153699320E+03   -0.78386E-04   -0.44033E-04 18208   0.164E-01    0.588E-02
DAV:  45    -0.558153686754E+03    0.12566E-04   -0.48966E-05 11320   0.851E-02
   1 F= -.55815369E+03 E0= -.55815369E+03  d E =-.993484E-30  mag=    34.9998

band   223 # energy    1.33069589 # occ.  1.00000000
ion      s     py     pz     px    dxy    dyz    dz2    dxz  x2-y2  fy3x2   fxyz   fyz2    fz3   fxz2   fzx2    fx3    tot
    1  0.000  0.010  0.009  0.000  0.000  0.000  0.000  0.000  0.000  0.000  0.000  0.000  0.000  0.000  0.000  0.000  0.020
    2  0.000  0.000  0.000  0.000  0.000  0.000  0.000  0.000  0.000  0.000  0.000  0.000  0.000  0.000  0.000  0.000  0.001
    3  0.001  0.007  0.002  0.004  0.000  0.000  0.000  0.000  0.000  0.000  0.000  0.000  0.000  0.000  0.000  0.000  0.013
    4  0.001  0.000  0.000  0.000  0.000  0.000  0.002  0.000  0.003  0.000  0.000  0.000  0.000  0.000  0.000  0.000  0.007
    5  0.000  0.000  0.000  0.000  0.001  0.001  0.000  0.009  0.013  0.000  0.000  0.000  0.000  0.000  0.000  0.000  0.023
    6  0.000  0.000  0.000  0.000  0.000  0.000  0.000  0.000  0.000  0.000  0.000  0.000  0.000  0.000  0.000  0.000  0.000
    7  0.000  0.000  0.000  0.000  0.000  0.000  0.000  0.000  0.000  0.000  0.000  0.000  0.000  0.000  0.000  0.000  0.000
    8  0.001  0.000  0.000  0.001  0.001  0.024  0.005  0.030  0.000  0.000  0.000  0.000  0.000  0.000  0.000  0.000  0.063
    9  0.000  0.000  0.000  0.000  0.000  0.000  0.000  0.006  0.020  0.000  0.000  0.000  0.000  0.000  0.000  0.000  0.026
   10  0.000  0.000  0.000  0.000  0.000  0.000  0.000  0.001  0.004  0.000  0.000  0.000  0.000  0.000  0.000  0.000  0.006
   11  0.000  0.000  0.000  0.000  0.001  0.001  0.000  0.015  0.027  0.000  0.000  0.000  0.000  0.000  0.000  0.000  0.043
   12  0.000  0.000  0.000  0.000  0.000  0.000  0.000  0.001  0.004  0.000  0.000  0.000  0.000  0.000  0.000  0.000  0.006
   13  0.000  0.000  0.000  0.000  0.000  0.000  0.000  0.007  0.023  0.000  0.000  0.000  0.000  0.000  0.000  0.000  0.030
   14  0.000  0.000  0.000  0.000  0.000  0.000  0.000  0.000  0.000  0.000  0.000  0.000  0.000  0.000  0.000  0.000  0.000
   15  0.000  0.000  0.000  0.000  0.000  0.000  0.000  0.001  0.000  0.000  0.000  0.000  0.000  0.000  0.000  0.000  0.003
   16  0.000  0.000  0.000  0.000  0.000  0.000  0.000  0.000  0.000  0.000  0.000  0.000  0.000  0.000  0.000  0.000  0.001
   17  0.000  0.000  0.000  0.000  0.000  0.000  0.000  0.000  0.000  0.000  0.000  0.000  0.000  0.000  0.000  0.000  0.001
   18  0.000  0.000  0.000  0.000  0.000  0.000  0.001  0.000  0.000  0.000  0.000  0.000  0.000  0.000  0.000  0.000  0.001
   19  0.000  0.000  0.000  0.000  0.000  0.000  0.000  0.000  0.000  0.000  0.000  0.000  0.000  0.000  0.000  0.000  0.000
   20  0.000  0.000  0.001  0.060  0.000  0.000  0.000  0.000  0.000  0.000  0.000  0.000  0.000  0.000  0.000  0.000  0.062
   21  0.000  0.000  0.001  0.053  0.000  0.000  0.000  0.000  0.000  0.000  0.000  0.000  0.000  0.000  0.000  0.000  0.053
   22  0.000  0.000  0.000  0.000  0.000  0.000  0.000  0.000  0.000  0.000  0.000  0.000  0.000  0.000  0.000  0.000  0.000
   23  0.000  0.001  0.002  0.018  0.000  0.000  0.000  0.000  0.000  0.000  0.000  0.000  0.000  0.000  0.000  0.000  0.020
   24  0.000  0.000  0.000  0.008  0.000  0.000  0.000  0.000  0.000  0.000  0.000  0.000  0.000  0.000  0.000  0.000  0.008
   25  0.000  0.000  0.000  0.003  0.000  0.000  0.000  0.000  0.000  0.000  0.000  0.000  0.000  0.000  0.000  0.000  0.003
   26  0.000  0.001  0.000  0.000  0.000  0.000  0.000  0.000  0.000  0.000  0.000  0.000  0.000  0.000  0.000  0.000  0.001
   27  0.000  0.000  0.000  0.000  0.000  0.000  0.000  0.000  0.000  0.000  0.000  0.000  0.000  0.000  0.000  0.000  0.000
   28  0.000  0.000  0.001  0.040  0.000  0.000  0.000  0.000  0.000  0.000  0.000  0.000  0.000  0.000  0.000  0.000  0.041
   29  0.000  0.002  0.001  0.050  0.000  0.000  0.000  0.000  0.000  0.000  0.000  0.000  0.000  0.000  0.000  0.000  0.053
   30  0.000  0.000  0.000  0.000  0.000  0.000  0.000  0.000  0.000  0.000  0.000  0.000  0.000  0.000  0.000  0.000  0.001
   31  0.000  0.001  0.001  0.014  0.000  0.000  0.000  0.000  0.000  0.000  0.000  0.000  0.000  0.000  0.000  0.000  0.016
   32  0.000  0.001  0.000  0.010  0.000  0.000  0.000  0.000  0.000  0.000  0.000  0.000  0.000  0.000  0.000  0.000  0.012
   33  0.000  0.001  0.013  0.060  0.000  0.000  0.000  0.000  0.000  0.000  0.000  0.000  0.000  0.000  0.000  0.000  0.074
   34  0.000  0.001  0.000  0.000  0.000  0.000  0.000  0.000  0.000  0.000  0.000  0.000  0.000  0.000  0.000  0.000  0.001
   35  0.000  0.000  0.000  0.000  0.000  0.000  0.000  0.000  0.000  0.000  0.000  0.000  0.000  0.000  0.000  0.000  0.000
   36  0.000  0.002  0.002  0.046  0.000  0.000  0.000  0.000  0.000  0.000  0.000  0.000  0.000  0.000  0.000  0.000  0.050
   37  0.000  0.000  0.000  0.039  0.000  0.000  0.000  0.000  0.000  0.000  0.000  0.000  0.000  0.000  0.000  0.000  0.039
   38  0.000  0.000  0.000  0.000  0.000  0.000  0.000  0.000  0.000  0.000  0.000  0.000  0.000  0.000  0.000  0.000  0.000
   39  0.000  0.000  0.000  0.012  0.000  0.000  0.000  0.000  0.000  0.000  0.000  0.000  0.000  0.000  0.000  0.000  0.012
   40  0.000  0.000  0.000  0.015  0.000  0.000  0.000  0.000  0.000  0.000  0.000  0.000  0.000  0.000  0.000  0.000  0.016
   41  0.000  0.000  0.004  0.040  0.000  0.000  0.000  0.000  0.000  0.000  0.000  0.000  0.000  0.000  0.000  0.000  0.044
   42  0.000  0.000  0.001  0.000  0.000  0.000  0.000  0.000  0.000  0.000  0.000  0.000  0.000  0.000  0.000  0.000  0.001
tot    0.003  0.030  0.038  0.476  0.003  0.026  0.008  0.071  0.096  0.000  0.000  0.000  0.000  0.000  0.000  0.000  0.752
```

The run in LAK gave nothing, since it ran out of time.

The filled states of r²SCAN+U, per eV and atom, summed from VASP's projections with a Gaussian of standard deviation 0.15 eV, and the two spectra in barns per eV and atom, are below. Rows with next to no filled states are left out.

| Binding energy (eV) | O s | O p | Fe s | Fe p | Fe d | Co s | Co p | Co d | Zn s | Zn p | Zn d | Br s | Br p | At 1.5 keV | At 6 keV |
| --- | --- | --- | --- | --- | --- | --- | --- | --- | --- | --- | --- | --- | --- | --- | --- |
| -0.4 | 0.000 | 0.000 | 0.000 | 0.000 | 0.001 | 0.000 | 0.000 | 0.000 | 0.000 | 0.000 | 0.000 | 0.000 | 0.000 | 4.38 | 0.0354 |
| -0.2 | 0.000 | 0.000 | 0.000 | 0.000 | 0.015 | 0.000 | 0.000 | 0.000 | 0.000 | 0.000 | 0.000 | 0.000 | 0.001 | 16.3 | 0.131 |
| 0.0 | 0.000 | 0.002 | 0.000 | 0.000 | 0.073 | 0.000 | 0.000 | 0.000 | 0.000 | 0.000 | 0.001 | 0.000 | 0.004 | 38.8 | 0.319 |
| 0.2 | 0.000 | 0.002 | 0.000 | 0.000 | 0.157 | 0.000 | 0.000 | 0.001 | 0.000 | 0.000 | 0.001 | 0.000 | 0.009 | 63.1 | 0.574 |
| 0.4 | 0.000 | 0.001 | 0.000 | 0.000 | 0.166 | 0.000 | 0.000 | 0.001 | 0.000 | 0.000 | 0.000 | 0.000 | 0.012 | 81.7 | 1.02 |
| 0.6 | 0.000 | 0.003 | 0.000 | 0.000 | 0.077 | 0.000 | 0.000 | 0.003 | 0.000 | 0.000 | 0.001 | 0.000 | 0.028 | 122 | 2.31 |
| 0.8 | 0.000 | 0.009 | 0.000 | 0.000 | 0.040 | 0.000 | 0.000 | 0.019 | 0.000 | 0.000 | 0.001 | 0.000 | 0.116 | 230 | 5.24 |
| 1.0 | 0.000 | 0.011 | 0.000 | 0.001 | 0.053 | 0.000 | 0.001 | 0.064 | 0.000 | 0.000 | 0.003 | 0.000 | 0.271 | 407 | 9.49 |
| 1.2 | 0.000 | 0.013 | 0.000 | 0.001 | 0.063 | 0.000 | 0.002 | 0.151 | 0.000 | 0.001 | 0.006 | 0.001 | 0.418 | 581 | 13.4 |
| 1.4 | 0.000 | 0.019 | 0.000 | 0.002 | 0.057 | 0.000 | 0.003 | 0.198 | 0.000 | 0.002 | 0.011 | 0.001 | 0.452 | 688 | 15.7 |
| 1.6 | 0.000 | 0.030 | 0.001 | 0.003 | 0.057 | 0.001 | 0.004 | 0.194 | 0.001 | 0.003 | 0.020 | 0.002 | 0.459 | 731 | 16.6 |
| 1.8 | 0.000 | 0.042 | 0.001 | 0.004 | 0.062 | 0.001 | 0.004 | 0.175 | 0.001 | 0.005 | 0.029 | 0.002 | 0.464 | 740 | 16.9 |
| 2.0 | 0.000 | 0.053 | 0.001 | 0.005 | 0.068 | 0.001 | 0.004 | 0.118 | 0.001 | 0.007 | 0.034 | 0.003 | 0.452 | 739 | 17.1 |
| 2.2 | 0.000 | 0.058 | 0.001 | 0.006 | 0.086 | 0.001 | 0.005 | 0.082 | 0.002 | 0.008 | 0.035 | 0.003 | 0.462 | 758 | 17.6 |
| 2.4 | 0.000 | 0.059 | 0.001 | 0.007 | 0.120 | 0.001 | 0.007 | 0.098 | 0.002 | 0.010 | 0.034 | 0.003 | 0.501 | 811 | 18.9 |
| 2.6 | 0.000 | 0.056 | 0.001 | 0.008 | 0.129 | 0.001 | 0.010 | 0.116 | 0.002 | 0.011 | 0.033 | 0.003 | 0.564 | 871 | 20.3 |
| 2.8 | 0.000 | 0.054 | 0.002 | 0.010 | 0.116 | 0.001 | 0.011 | 0.130 | 0.002 | 0.011 | 0.032 | 0.004 | 0.587 | 890 | 20.7 |
| 3.0 | 0.000 | 0.059 | 0.002 | 0.012 | 0.104 | 0.002 | 0.010 | 0.146 | 0.003 | 0.011 | 0.033 | 0.003 | 0.536 | 847 | 19.6 |
| 3.2 | 0.001 | 0.057 | 0.003 | 0.012 | 0.090 | 0.002 | 0.010 | 0.137 | 0.003 | 0.011 | 0.032 | 0.003 | 0.456 | 757 | 17.2 |
| 3.4 | 0.001 | 0.047 | 0.003 | 0.010 | 0.081 | 0.003 | 0.008 | 0.150 | 0.004 | 0.010 | 0.030 | 0.003 | 0.360 | 655 | 14.4 |
| 3.6 | 0.001 | 0.037 | 0.004 | 0.008 | 0.072 | 0.004 | 0.006 | 0.231 | 0.004 | 0.008 | 0.027 | 0.003 | 0.273 | 569 | 11.8 |
| 3.8 | 0.001 | 0.036 | 0.004 | 0.007 | 0.077 | 0.004 | 0.005 | 0.231 | 0.004 | 0.008 | 0.027 | 0.004 | 0.220 | 503 | 10.1 |
| 4.0 | 0.001 | 0.033 | 0.005 | 0.006 | 0.095 | 0.005 | 0.004 | 0.143 | 0.004 | 0.008 | 0.030 | 0.004 | 0.201 | 468 | 9.61 |
| 4.2 | 0.001 | 0.029 | 0.007 | 0.006 | 0.120 | 0.005 | 0.006 | 0.084 | 0.004 | 0.007 | 0.031 | 0.006 | 0.215 | 481 | 10.4 |
| 4.4 | 0.001 | 0.028 | 0.011 | 0.007 | 0.167 | 0.008 | 0.009 | 0.077 | 0.005 | 0.006 | 0.035 | 0.010 | 0.286 | 531 | 11.9 |
| 4.6 | 0.001 | 0.026 | 0.015 | 0.007 | 0.205 | 0.011 | 0.007 | 0.062 | 0.005 | 0.006 | 0.039 | 0.012 | 0.296 | 563 | 12.7 |
| 4.8 | 0.001 | 0.022 | 0.017 | 0.005 | 0.226 | 0.016 | 0.003 | 0.068 | 0.006 | 0.005 | 0.038 | 0.011 | 0.258 | 559 | 12.3 |
| 5.0 | 0.001 | 0.021 | 0.014 | 0.003 | 0.232 | 0.017 | 0.002 | 0.119 | 0.010 | 0.004 | 0.039 | 0.009 | 0.216 | 555 | 11.5 |
| 5.2 | 0.001 | 0.029 | 0.011 | 0.002 | 0.219 | 0.016 | 0.001 | 0.212 | 0.016 | 0.004 | 0.051 | 0.008 | 0.199 | 580 | 11 |
| 5.4 | 0.001 | 0.030 | 0.008 | 0.002 | 0.195 | 0.013 | 0.001 | 0.363 | 0.022 | 0.003 | 0.067 | 0.007 | 0.199 | 609 | 10.6 |
| 5.6 | 0.001 | 0.029 | 0.005 | 0.002 | 0.129 | 0.010 | 0.001 | 0.434 | 0.025 | 0.003 | 0.085 | 0.006 | 0.188 | 574 | 9.33 |
| 5.8 | 0.000 | 0.022 | 0.003 | 0.001 | 0.066 | 0.006 | 0.000 | 0.230 | 0.016 | 0.002 | 0.099 | 0.004 | 0.109 | 483 | 6.91 |
| 6.0 | 0.000 | 0.013 | 0.002 | 0.001 | 0.032 | 0.002 | 0.000 | 0.045 | 0.009 | 0.001 | 0.205 | 0.002 | 0.042 | 457 | 4.82 |
| 6.2 | 0.001 | 0.015 | 0.001 | 0.001 | 0.012 | 0.000 | 0.000 | 0.004 | 0.006 | 0.001 | 0.477 | 0.002 | 0.020 | 561 | 4.19 |
| 6.4 | 0.000 | 0.019 | 0.001 | 0.001 | 0.009 | 0.000 | 0.000 | 0.000 | 0.005 | 0.001 | 0.616 | 0.002 | 0.019 | 740 | 4.7 |
| 6.6 | 0.000 | 0.024 | 0.001 | 0.001 | 0.009 | 0.000 | 0.000 | 0.000 | 0.004 | 0.001 | 0.803 | 0.002 | 0.024 | 943 | 5.7 |
| 6.8 | 0.000 | 0.036 | 0.002 | 0.001 | 0.009 | 0.000 | 0.000 | 0.000 | 0.004 | 0.002 | 1.130 | 0.003 | 0.034 | 1060 | 6.35 |
| 7.0 | 0.000 | 0.048 | 0.002 | 0.002 | 0.010 | 0.000 | 0.000 | 0.000 | 0.004 | 0.002 | 0.928 | 0.002 | 0.029 | 922 | 5.6 |
| 7.2 | 0.000 | 0.058 | 0.002 | 0.001 | 0.009 | 0.000 | 0.000 | 0.000 | 0.006 | 0.003 | 0.424 | 0.001 | 0.012 | 599 | 3.78 |
| 7.4 | 0.000 | 0.053 | 0.002 | 0.001 | 0.006 | 0.000 | 0.000 | 0.000 | 0.008 | 0.003 | 0.209 | 0.000 | 0.004 | 310 | 2.1 |
| 7.6 | 0.000 | 0.023 | 0.001 | 0.000 | 0.004 | 0.000 | 0.000 | 0.000 | 0.004 | 0.001 | 0.068 | 0.000 | 0.001 | 132 | 0.971 |
| 7.8 | 0.000 | 0.003 | 0.000 | 0.000 | 0.001 | 0.000 | 0.000 | 0.000 | 0.001 | 0.000 | 0.008 | 0.000 | 0.000 | 42.8 | 0.336 |
| 8.0 | 0.000 | 0.000 | 0.000 | 0.000 | 0.000 | 0.000 | 0.000 | 0.000 | 0.000 | 0.000 | 0.000 | 0.000 | 0.000 | 9.31 | 0.0772 |
| 14.4 | 0.000 | 0.000 | 0.000 | 0.000 | 0.000 | 0.000 | 0.000 | 0.000 | 0.000 | 0.000 | 0.000 | 0.013 | 0.000 | 75.8 | 4.53 |
| 14.6 | 0.000 | 0.000 | 0.000 | 0.000 | 0.000 | 0.000 | 0.000 | 0.000 | 0.001 | 0.001 | 0.001 | 0.097 | 0.000 | 244 | 14.6 |
| 14.8 | 0.000 | 0.000 | 0.000 | 0.000 | 0.001 | 0.000 | 0.001 | 0.002 | 0.001 | 0.001 | 0.001 | 0.307 | 0.001 | 578 | 34.6 |
| 15.0 | 0.000 | 0.000 | 0.001 | 0.001 | 0.002 | 0.001 | 0.003 | 0.004 | 0.001 | 0.001 | 0.002 | 0.751 | 0.002 | 996 | 59.6 |
| 15.2 | 0.000 | 0.000 | 0.001 | 0.003 | 0.004 | 0.001 | 0.004 | 0.004 | 0.001 | 0.002 | 0.003 | 1.050 | 0.002 | 1230 | 73.6 |
| 15.4 | 0.000 | 0.000 | 0.001 | 0.003 | 0.002 | 0.002 | 0.003 | 0.002 | 0.001 | 0.002 | 0.002 | 0.801 | 0.002 | 1120 | 66.9 |
| 15.6 | 0.000 | 0.000 | 0.002 | 0.002 | 0.001 | 0.003 | 0.001 | 0.000 | 0.002 | 0.002 | 0.002 | 0.520 | 0.002 | 820 | 49.1 |
| 15.8 | 0.000 | 0.000 | 0.002 | 0.001 | 0.000 | 0.003 | 0.000 | 0.000 | 0.001 | 0.001 | 0.001 | 0.326 | 0.001 | 541 | 32.4 |
| 16.0 | 0.000 | 0.000 | 0.002 | 0.000 | 0.000 | 0.002 | 0.000 | 0.000 | 0.002 | 0.001 | 0.001 | 0.220 | 0.001 | 331 | 19.8 |
| 16.2 | 0.000 | 0.000 | 0.001 | 0.000 | 0.000 | 0.000 | 0.000 | 0.000 | 0.001 | 0.000 | 0.000 | 0.094 | 0.000 | 171 | 10.2 |
| 16.4 | 0.000 | 0.000 | 0.000 | 0.000 | 0.000 | 0.000 | 0.000 | 0.000 | 0.000 | 0.000 | 0.000 | 0.011 | 0.000 | 62.7 | 3.75 |
| 18.8 | 0.002 | 0.000 | 0.000 | 0.000 | 0.000 | 0.000 | 0.000 | 0.000 | 0.000 | 0.000 | 0.000 | 0.000 | 0.000 | 15.6 | 0.306 |
| 19.0 | 0.026 | 0.000 | 0.000 | 0.001 | 0.001 | 0.000 | 0.000 | 0.000 | 0.000 | 0.000 | 0.001 | 0.000 | 0.000 | 49.5 | 0.975 |
| 19.2 | 0.092 | 0.000 | 0.001 | 0.001 | 0.001 | 0.000 | 0.000 | 0.000 | 0.001 | 0.002 | 0.002 | 0.000 | 0.000 | 101 | 1.99 |
| 19.4 | 0.147 | 0.000 | 0.001 | 0.002 | 0.002 | 0.000 | 0.000 | 0.000 | 0.002 | 0.003 | 0.004 | 0.000 | 0.000 | 137 | 2.72 |
| 19.6 | 0.125 | 0.000 | 0.001 | 0.002 | 0.002 | 0.000 | 0.000 | 0.000 | 0.003 | 0.003 | 0.003 | 0.000 | 0.000 | 132 | 2.64 |
| 19.8 | 0.083 | 0.000 | 0.001 | 0.001 | 0.001 | 0.000 | 0.000 | 0.000 | 0.002 | 0.002 | 0.001 | 0.000 | 0.000 | 93.5 | 1.89 |
| 20.0 | 0.029 | 0.000 | 0.000 | 0.000 | 0.000 | 0.000 | 0.000 | 0.000 | 0.001 | 0.001 | 0.000 | 0.000 | 0.000 | 47.8 | 0.976 |
| 20.2 | 0.003 | 0.000 | 0.000 | 0.000 | 0.000 | 0.000 | 0.000 | 0.000 | 0.000 | 0.000 | 0.000 | 0.000 | 0.000 | 16.3 | 0.335 |

The peaks at 1.5 keV are below.

| Phase | Binding energy (eV) | In LAK (eV) | Height (b/eV per atom) | Made of |
| --- | --- | --- | --- | --- |
| F1-431 | 2.8 | none | 890 | Br p 79% |
| F1-431 | 5.4 | none | 609 | Br p 40%, Co d 27%, Zn d 12%, Fe d 11% |
| F1-431 | 6.8 | none | 1060 | Zn d 95% |
| F1-431 | 15.2 | none | 1230 | Br s 99% |
| F1-431 | 19.5 | none | 140 | O s 93% |

### Zn5Fe5Co5Br24O3, polymorph F1, ordering F1-1

In r²SCAN+U, on a 5×5×1 mesh, the highest filled level is at 2.0532 eV. The settings and the last cycles are below, and then, as a sample of VASP's projections, those of the highest filled band of spin up at the first k-point. The atoms are 3 O, 5 Fe, 5 Co, 5 Zn, 24 Br, in that order.

```
ENCUT = 500
ISMEAR = 0
SIGMA = 0.03
ISPIN = 2
LDAU = True
LDAUL = -1 2 2 -1 -1
LDAUU = 0.0 2.1 2.3 0.0 0.0
METAGGA = R2SCAN
LORBIT = 1
RWIGS = 0.85 1.32 1.26 1.22 1.2

       N       E                     dE             d eps       ncg     rms          rms(c)
DAV:   4    -0.558243408595E+03   -0.17955E-05   -0.11035E-05 10140   0.690E-02    0.961E-03
DAV:   5    -0.558243409989E+03   -0.13938E-05   -0.11148E-05 10140   0.962E-02
   1 F= -.55824341E+03 E0= -.55824341E+03  d E =-.235905E-69  mag=     5.0000

band   208 # energy    1.93141066 # occ.  1.00000000
ion      s     py     pz     px    dxy    dyz    dz2    dxz  x2-y2  fy3x2   fxyz   fyz2    fz3   fxz2   fzx2    fx3    tot
    1  0.000  0.000  0.000  0.000  0.000  0.000  0.000  0.000  0.000  0.000  0.000  0.000  0.000  0.000  0.000  0.000  0.000
    2  0.000  0.000  0.000  0.000  0.000  0.000  0.000  0.000  0.000  0.000  0.000  0.000  0.000  0.000  0.000  0.000  0.000
    3  0.000  0.000  0.000  0.000  0.000  0.000  0.000  0.000  0.000  0.000  0.000  0.000  0.000  0.000  0.000  0.000  0.000
    4  0.000  0.000  0.000  0.000  0.000  0.000  0.000  0.000  0.000  0.000  0.000  0.000  0.000  0.000  0.000  0.000  0.000
    5  0.000  0.001  0.000  0.000  0.083  0.036  0.000  0.092  0.220  0.000  0.000  0.000  0.000  0.000  0.000  0.000  0.433
    6  0.000  0.000  0.000  0.000  0.000  0.000  0.000  0.000  0.000  0.000  0.000  0.000  0.000  0.000  0.000  0.000  0.000
    7  0.000  0.000  0.000  0.000  0.000  0.000  0.000  0.000  0.000  0.000  0.000  0.000  0.000  0.000  0.000  0.000  0.000
    8  0.000  0.001  0.000  0.000  0.068  0.028  0.001  0.101  0.236  0.000  0.000  0.000  0.000  0.000  0.000  0.000  0.434
    9  0.000  0.000  0.000  0.000  0.000  0.000  0.000  0.000  0.000  0.000  0.000  0.000  0.000  0.000  0.000  0.000  0.000
   10  0.000  0.000  0.000  0.000  0.000  0.000  0.000  0.000  0.000  0.000  0.000  0.000  0.000  0.000  0.000  0.000  0.000
   11  0.000  0.002  0.000  0.001  0.000  0.000  0.000  0.000  0.000  0.000  0.000  0.000  0.000  0.000  0.000  0.000  0.002
   12  0.000  0.000  0.000  0.000  0.000  0.000  0.000  0.000  0.000  0.000  0.000  0.000  0.000  0.000  0.000  0.000  0.000
   13  0.000  0.000  0.000  0.000  0.000  0.000  0.000  0.000  0.000  0.000  0.000  0.000  0.000  0.000  0.000  0.000  0.000
   14  0.000  0.000  0.000  0.000  0.000  0.000  0.000  0.000  0.000  0.000  0.000  0.000  0.000  0.000  0.000  0.000  0.000
   15  0.000  0.000  0.000  0.000  0.000  0.000  0.000  0.000  0.000  0.000  0.000  0.000  0.000  0.000  0.000  0.000  0.000
   16  0.000  0.000  0.000  0.000  0.000  0.000  0.000  0.000  0.000  0.000  0.000  0.000  0.000  0.000  0.000  0.000  0.000
   17  0.000  0.000  0.000  0.000  0.000  0.000  0.000  0.000  0.000  0.000  0.000  0.000  0.000  0.000  0.000  0.000  0.000
   18  0.000  0.000  0.000  0.000  0.000  0.000  0.000  0.000  0.000  0.000  0.000  0.000  0.000  0.000  0.000  0.000  0.000
   19  0.000  0.000  0.000  0.000  0.000  0.000  0.000  0.000  0.000  0.000  0.000  0.000  0.000  0.000  0.000  0.000  0.000
   20  0.000  0.000  0.000  0.000  0.000  0.000  0.000  0.000  0.000  0.000  0.000  0.000  0.000  0.000  0.000  0.000  0.000
   21  0.000  0.000  0.000  0.000  0.000  0.000  0.000  0.000  0.000  0.000  0.000  0.000  0.000  0.000  0.000  0.000  0.000
   22  0.000  0.000  0.000  0.000  0.000  0.000  0.000  0.000  0.000  0.000  0.000  0.000  0.000  0.000  0.000  0.000  0.000
   23  0.000  0.003  0.005  0.001  0.000  0.000  0.000  0.000  0.000  0.000  0.000  0.000  0.000  0.000  0.000  0.000  0.009
   24  0.000  0.002  0.005  0.001  0.000  0.000  0.000  0.000  0.000  0.000  0.000  0.000  0.000  0.000  0.000  0.000  0.008
   25  0.000  0.000  0.000  0.000  0.000  0.000  0.000  0.000  0.000  0.000  0.000  0.000  0.000  0.000  0.000  0.000  0.000
   26  0.000  0.000  0.000  0.000  0.000  0.000  0.000  0.000  0.000  0.000  0.000  0.000  0.000  0.000  0.000  0.000  0.000
   27  0.000  0.000  0.000  0.000  0.000  0.000  0.000  0.000  0.000  0.000  0.000  0.000  0.000  0.000  0.000  0.000  0.000
   28  0.000  0.000  0.000  0.000  0.000  0.000  0.000  0.000  0.000  0.000  0.000  0.000  0.000  0.000  0.000  0.000  0.000
   29  0.000  0.000  0.000  0.000  0.000  0.000  0.000  0.000  0.000  0.000  0.000  0.000  0.000  0.000  0.000  0.000  0.000
   30  0.000  0.000  0.000  0.000  0.000  0.000  0.000  0.000  0.000  0.000  0.000  0.000  0.000  0.000  0.000  0.000  0.000
   31  0.000  0.005  0.001  0.001  0.000  0.000  0.000  0.000  0.000  0.000  0.000  0.000  0.000  0.000  0.000  0.000  0.008
   32  0.000  0.000  0.002  0.006  0.000  0.000  0.000  0.000  0.000  0.000  0.000  0.000  0.000  0.000  0.000  0.000  0.009
   33  0.000  0.000  0.000  0.000  0.000  0.000  0.000  0.000  0.000  0.000  0.000  0.000  0.000  0.000  0.000  0.000  0.000
   34  0.000  0.000  0.000  0.000  0.000  0.000  0.000  0.000  0.000  0.000  0.000  0.000  0.000  0.000  0.000  0.000  0.000
   35  0.000  0.000  0.000  0.000  0.000  0.000  0.000  0.000  0.000  0.000  0.000  0.000  0.000  0.000  0.000  0.000  0.000
   36  0.000  0.000  0.000  0.000  0.000  0.000  0.000  0.000  0.000  0.000  0.000  0.000  0.000  0.000  0.000  0.000  0.000
   37  0.000  0.000  0.000  0.000  0.000  0.000  0.000  0.000  0.000  0.000  0.000  0.000  0.000  0.000  0.000  0.000  0.000
   38  0.000  0.000  0.000  0.000  0.000  0.000  0.000  0.000  0.000  0.000  0.000  0.000  0.000  0.000  0.000  0.000  0.000
   39  0.000  0.000  0.001  0.006  0.000  0.000  0.000  0.000  0.000  0.000  0.000  0.000  0.000  0.000  0.000  0.000  0.008
   40  0.000  0.006  0.002  0.001  0.000  0.000  0.000  0.000  0.000  0.000  0.000  0.000  0.000  0.000  0.000  0.000  0.008
   41  0.000  0.000  0.000  0.000  0.000  0.000  0.000  0.000  0.000  0.000  0.000  0.000  0.000  0.000  0.000  0.000  0.000
   42  0.000  0.000  0.000  0.000  0.000  0.000  0.000  0.000  0.000  0.000  0.000  0.000  0.000  0.000  0.000  0.000  0.000
tot    0.000  0.020  0.016  0.017  0.151  0.064  0.002  0.193  0.456  0.000  0.000  0.000  0.000  0.000  0.000  0.000  0.921
```

In LAK+U, on a 5×5×1 mesh, the highest filled level is at 2.3392 eV. The settings and the last cycles are below, and then, as a sample of VASP's projections, those of the highest filled band of spin up at the first k-point. The atoms are 3 O, 5 Fe, 5 Co, 5 Zn, 24 Br, in that order.

```
ENCUT = 500
ISMEAR = 0
SIGMA = 0.03
ISPIN = 2
LDAU = True
LDAUL = -1 2 2 -1 -1
LDAUU = 0.0 2.1 2.3 0.0 0.0
METAGGA = LAK
LORBIT = 1
RWIGS = 0.85 1.32 1.26 1.22 1.2

       N       E                     dE             d eps       ncg     rms          rms(c)
DAV:  52     0.480441717613E+03   -0.24410E-03   -0.14123E-03 21816   0.508E-01    0.152E-01
DAV:  53     0.480441721380E+03    0.37678E-05   -0.12072E-04 11888   0.233E-01
   1 F= 0.48044172E+03 E0= 0.48044172E+03  d E =-.115251E-17  mag=     5.0031

band   208 # energy    2.24348438 # occ.  1.00000000
ion      s     py     pz     px    dxy    dyz    dz2    dxz  x2-y2  fy3x2   fxyz   fyz2    fz3   fxz2   fzx2    fx3    tot
    1  0.000  0.000  0.000  0.000  0.000  0.000  0.000  0.000  0.000  0.000  0.000  0.000  0.000  0.000  0.000  0.000  0.000
    2  0.000  0.000  0.000  0.000  0.000  0.000  0.000  0.000  0.000  0.000  0.000  0.000  0.000  0.000  0.000  0.000  0.000
    3  0.000  0.000  0.000  0.000  0.000  0.000  0.000  0.000  0.000  0.000  0.000  0.000  0.000  0.000  0.000  0.000  0.000
    4  0.000  0.000  0.000  0.000  0.000  0.000  0.000  0.000  0.000  0.000  0.000  0.000  0.000  0.000  0.000  0.000  0.000
    5  0.000  0.001  0.000  0.000  0.089  0.039  0.001  0.089  0.215  0.000  0.000  0.000  0.000  0.000  0.000  0.000  0.433
    6  0.000  0.000  0.000  0.000  0.000  0.000  0.000  0.000  0.000  0.000  0.000  0.000  0.000  0.000  0.000  0.000  0.000
    7  0.000  0.000  0.000  0.000  0.000  0.000  0.000  0.000  0.000  0.000  0.000  0.000  0.000  0.000  0.000  0.000  0.000
    8  0.000  0.000  0.000  0.000  0.062  0.025  0.002  0.104  0.243  0.000  0.000  0.000  0.000  0.000  0.000  0.000  0.437
    9  0.000  0.000  0.000  0.000  0.000  0.000  0.000  0.000  0.000  0.000  0.000  0.000  0.000  0.000  0.000  0.000  0.000
   10  0.000  0.000  0.000  0.000  0.000  0.000  0.000  0.000  0.000  0.000  0.000  0.000  0.000  0.000  0.000  0.000  0.000
   11  0.000  0.002  0.000  0.001  0.000  0.000  0.000  0.000  0.000  0.000  0.000  0.000  0.000  0.000  0.000  0.000  0.002
   12  0.000  0.000  0.000  0.000  0.000  0.000  0.000  0.000  0.000  0.000  0.000  0.000  0.000  0.000  0.000  0.000  0.000
   13  0.000  0.000  0.000  0.000  0.000  0.000  0.000  0.000  0.000  0.000  0.000  0.000  0.000  0.000  0.000  0.000  0.000
   14  0.000  0.000  0.000  0.000  0.000  0.000  0.000  0.000  0.000  0.000  0.000  0.000  0.000  0.000  0.000  0.000  0.000
   15  0.000  0.000  0.000  0.000  0.000  0.000  0.000  0.000  0.000  0.000  0.000  0.000  0.000  0.000  0.000  0.000  0.000
   16  0.000  0.000  0.000  0.000  0.000  0.000  0.000  0.000  0.000  0.000  0.000  0.000  0.000  0.000  0.000  0.000  0.000
   17  0.000  0.000  0.000  0.000  0.000  0.000  0.000  0.000  0.000  0.000  0.000  0.000  0.000  0.000  0.000  0.000  0.000
   18  0.000  0.000  0.000  0.000  0.000  0.000  0.000  0.000  0.000  0.000  0.000  0.000  0.000  0.000  0.000  0.000  0.000
   19  0.000  0.000  0.000  0.000  0.000  0.000  0.000  0.000  0.000  0.000  0.000  0.000  0.000  0.000  0.000  0.000  0.000
   20  0.000  0.000  0.000  0.000  0.000  0.000  0.000  0.000  0.000  0.000  0.000  0.000  0.000  0.000  0.000  0.000  0.000
   21  0.000  0.000  0.000  0.000  0.000  0.000  0.000  0.000  0.000  0.000  0.000  0.000  0.000  0.000  0.000  0.000  0.000
   22  0.000  0.000  0.000  0.000  0.000  0.000  0.000  0.000  0.000  0.000  0.000  0.000  0.000  0.000  0.000  0.000  0.000
   23  0.000  0.003  0.004  0.001  0.000  0.000  0.000  0.000  0.000  0.000  0.000  0.000  0.000  0.000  0.000  0.000  0.009
   24  0.000  0.002  0.004  0.001  0.000  0.000  0.000  0.000  0.000  0.000  0.000  0.000  0.000  0.000  0.000  0.000  0.007
   25  0.000  0.000  0.000  0.000  0.000  0.000  0.000  0.000  0.000  0.000  0.000  0.000  0.000  0.000  0.000  0.000  0.000
   26  0.000  0.000  0.000  0.000  0.000  0.000  0.000  0.000  0.000  0.000  0.000  0.000  0.000  0.000  0.000  0.000  0.000
   27  0.000  0.000  0.000  0.000  0.000  0.000  0.000  0.000  0.000  0.000  0.000  0.000  0.000  0.000  0.000  0.000  0.000
   28  0.000  0.000  0.000  0.000  0.000  0.000  0.000  0.000  0.000  0.000  0.000  0.000  0.000  0.000  0.000  0.000  0.000
   29  0.000  0.000  0.000  0.000  0.000  0.000  0.000  0.000  0.000  0.000  0.000  0.000  0.000  0.000  0.000  0.000  0.000
   30  0.000  0.000  0.000  0.000  0.000  0.000  0.000  0.000  0.000  0.000  0.000  0.000  0.000  0.000  0.000  0.000  0.000
   31  0.000  0.005  0.001  0.001  0.000  0.000  0.000  0.000  0.000  0.000  0.000  0.000  0.000  0.000  0.000  0.000  0.007
   32  0.000  0.000  0.002  0.006  0.000  0.000  0.000  0.000  0.000  0.000  0.000  0.000  0.000  0.000  0.000  0.000  0.008
   33  0.000  0.000  0.000  0.000  0.000  0.000  0.000  0.000  0.000  0.000  0.000  0.000  0.000  0.000  0.000  0.000  0.000
   34  0.000  0.000  0.000  0.000  0.000  0.000  0.000  0.000  0.000  0.000  0.000  0.000  0.000  0.000  0.000  0.000  0.000
   35  0.000  0.000  0.000  0.000  0.000  0.000  0.000  0.000  0.000  0.000  0.000  0.000  0.000  0.000  0.000  0.000  0.000
   36  0.000  0.000  0.000  0.000  0.000  0.000  0.000  0.000  0.000  0.000  0.000  0.000  0.000  0.000  0.000  0.000  0.000
   37  0.000  0.000  0.000  0.000  0.000  0.000  0.000  0.000  0.000  0.000  0.000  0.000  0.000  0.000  0.000  0.000  0.000
   38  0.000  0.000  0.000  0.000  0.000  0.000  0.000  0.000  0.000  0.000  0.000  0.000  0.000  0.000  0.000  0.000  0.000
   39  0.000  0.000  0.001  0.006  0.000  0.000  0.000  0.000  0.000  0.000  0.000  0.000  0.000  0.000  0.000  0.000  0.007
   40  0.000  0.005  0.002  0.000  0.000  0.000  0.000  0.000  0.000  0.000  0.000  0.000  0.000  0.000  0.000  0.000  0.008
   41  0.000  0.000  0.000  0.000  0.000  0.000  0.000  0.000  0.000  0.000  0.000  0.000  0.000  0.000  0.000  0.000  0.000
   42  0.000  0.000  0.000  0.000  0.000  0.000  0.000  0.000  0.000  0.000  0.000  0.000  0.000  0.000  0.000  0.000  0.000
tot    0.000  0.018  0.015  0.016  0.151  0.064  0.004  0.192  0.458  0.000  0.000  0.000  0.000  0.000  0.000  0.000  0.920
```

The filled states of r²SCAN+U, per eV and atom, summed from VASP's projections with a Gaussian of standard deviation 0.15 eV, and the two spectra in barns per eV and atom, are below. Rows with next to no filled states are left out.

| Binding energy (eV) | O s | O p | Fe s | Fe p | Fe d | Co s | Co p | Co d | Zn s | Zn p | Zn d | Br s | Br p | At 1.5 keV | At 6 keV |
| --- | --- | --- | --- | --- | --- | --- | --- | --- | --- | --- | --- | --- | --- | --- | --- |
| -0.4 | 0.000 | 0.000 | 0.000 | 0.000 | 0.001 | 0.000 | 0.000 | 0.000 | 0.000 | 0.000 | 0.000 | 0.000 | 0.000 | 6.28 | 0.0513 |
| -0.2 | 0.000 | 0.000 | 0.000 | 0.000 | 0.018 | 0.000 | 0.000 | 0.000 | 0.000 | 0.000 | 0.000 | 0.000 | 0.001 | 24.4 | 0.201 |
| 0.0 | 0.000 | 0.001 | 0.000 | 0.000 | 0.123 | 0.000 | 0.000 | 0.001 | 0.000 | 0.000 | 0.000 | 0.000 | 0.008 | 55.3 | 0.468 |
| 0.2 | 0.000 | 0.002 | 0.000 | 0.000 | 0.226 | 0.000 | 0.000 | 0.001 | 0.000 | 0.000 | 0.000 | 0.000 | 0.014 | 76.7 | 0.735 |
| 0.4 | 0.000 | 0.001 | 0.000 | 0.000 | 0.114 | 0.000 | 0.000 | 0.001 | 0.000 | 0.000 | 0.000 | 0.000 | 0.012 | 83.2 | 1.18 |
| 0.6 | 0.000 | 0.000 | 0.000 | 0.000 | 0.029 | 0.000 | 0.000 | 0.002 | 0.000 | 0.000 | 0.000 | 0.000 | 0.040 | 124 | 2.65 |
| 0.8 | 0.000 | 0.002 | 0.000 | 0.000 | 0.042 | 0.000 | 0.000 | 0.009 | 0.000 | 0.000 | 0.001 | 0.000 | 0.135 | 247 | 5.91 |
| 1.0 | 0.000 | 0.010 | 0.000 | 0.001 | 0.072 | 0.000 | 0.000 | 0.036 | 0.000 | 0.001 | 0.006 | 0.001 | 0.307 | 436 | 10.5 |
| 1.2 | 0.000 | 0.017 | 0.001 | 0.002 | 0.071 | 0.000 | 0.001 | 0.108 | 0.000 | 0.001 | 0.010 | 0.001 | 0.444 | 613 | 14.4 |
| 1.4 | 0.000 | 0.020 | 0.001 | 0.003 | 0.048 | 0.000 | 0.003 | 0.209 | 0.001 | 0.002 | 0.013 | 0.002 | 0.496 | 707 | 16.3 |
| 1.6 | 0.000 | 0.032 | 0.001 | 0.004 | 0.040 | 0.000 | 0.003 | 0.209 | 0.001 | 0.004 | 0.019 | 0.002 | 0.440 | 712 | 16.1 |
| 1.8 | 0.000 | 0.046 | 0.001 | 0.004 | 0.050 | 0.001 | 0.004 | 0.173 | 0.001 | 0.006 | 0.026 | 0.002 | 0.388 | 699 | 15.7 |
| 2.0 | 0.000 | 0.061 | 0.001 | 0.005 | 0.082 | 0.001 | 0.005 | 0.145 | 0.001 | 0.008 | 0.033 | 0.003 | 0.430 | 727 | 16.5 |
| 2.2 | 0.000 | 0.074 | 0.001 | 0.007 | 0.120 | 0.001 | 0.006 | 0.092 | 0.002 | 0.010 | 0.040 | 0.003 | 0.490 | 783 | 18 |
| 2.4 | 0.000 | 0.068 | 0.001 | 0.008 | 0.127 | 0.001 | 0.006 | 0.077 | 0.002 | 0.011 | 0.038 | 0.003 | 0.528 | 839 | 19.6 |
| 2.6 | 0.000 | 0.056 | 0.002 | 0.011 | 0.121 | 0.001 | 0.008 | 0.105 | 0.002 | 0.011 | 0.034 | 0.004 | 0.576 | 880 | 20.6 |
| 2.8 | 0.000 | 0.053 | 0.002 | 0.011 | 0.105 | 0.001 | 0.010 | 0.125 | 0.003 | 0.011 | 0.035 | 0.004 | 0.577 | 881 | 20.6 |
| 3.0 | 0.000 | 0.058 | 0.002 | 0.012 | 0.089 | 0.001 | 0.010 | 0.139 | 0.003 | 0.012 | 0.036 | 0.003 | 0.519 | 830 | 19.2 |
| 3.2 | 0.001 | 0.061 | 0.002 | 0.011 | 0.079 | 0.002 | 0.010 | 0.147 | 0.003 | 0.011 | 0.036 | 0.003 | 0.448 | 739 | 16.7 |
| 3.4 | 0.001 | 0.051 | 0.003 | 0.008 | 0.068 | 0.002 | 0.009 | 0.153 | 0.004 | 0.010 | 0.034 | 0.003 | 0.341 | 634 | 13.8 |
| 3.6 | 0.001 | 0.036 | 0.005 | 0.006 | 0.066 | 0.004 | 0.007 | 0.199 | 0.004 | 0.008 | 0.029 | 0.003 | 0.253 | 552 | 11.4 |
| 3.8 | 0.001 | 0.032 | 0.006 | 0.005 | 0.094 | 0.004 | 0.005 | 0.231 | 0.005 | 0.009 | 0.031 | 0.004 | 0.219 | 509 | 10.2 |
| 4.0 | 0.001 | 0.029 | 0.006 | 0.006 | 0.115 | 0.004 | 0.004 | 0.172 | 0.005 | 0.008 | 0.033 | 0.005 | 0.209 | 496 | 10.1 |
| 4.2 | 0.001 | 0.027 | 0.008 | 0.008 | 0.133 | 0.006 | 0.006 | 0.105 | 0.005 | 0.007 | 0.034 | 0.007 | 0.243 | 512 | 10.9 |
| 4.4 | 0.001 | 0.022 | 0.012 | 0.008 | 0.182 | 0.007 | 0.007 | 0.081 | 0.005 | 0.005 | 0.031 | 0.010 | 0.281 | 544 | 12 |
| 4.6 | 0.001 | 0.016 | 0.015 | 0.005 | 0.236 | 0.011 | 0.007 | 0.074 | 0.006 | 0.003 | 0.032 | 0.012 | 0.277 | 563 | 12.5 |
| 4.8 | 0.001 | 0.019 | 0.014 | 0.003 | 0.259 | 0.014 | 0.005 | 0.067 | 0.010 | 0.003 | 0.042 | 0.011 | 0.251 | 565 | 12.3 |
| 5.0 | 0.001 | 0.026 | 0.014 | 0.003 | 0.255 | 0.016 | 0.003 | 0.084 | 0.015 | 0.003 | 0.053 | 0.009 | 0.227 | 567 | 11.8 |
| 5.2 | 0.001 | 0.031 | 0.010 | 0.002 | 0.238 | 0.015 | 0.002 | 0.155 | 0.022 | 0.004 | 0.072 | 0.008 | 0.206 | 583 | 11.2 |
| 5.4 | 0.001 | 0.029 | 0.008 | 0.002 | 0.155 | 0.013 | 0.001 | 0.324 | 0.024 | 0.004 | 0.085 | 0.007 | 0.193 | 596 | 10.4 |
| 5.6 | 0.000 | 0.021 | 0.007 | 0.001 | 0.081 | 0.011 | 0.001 | 0.446 | 0.015 | 0.003 | 0.083 | 0.005 | 0.169 | 574 | 8.8 |
| 5.8 | 0.000 | 0.011 | 0.004 | 0.000 | 0.035 | 0.008 | 0.001 | 0.314 | 0.006 | 0.001 | 0.122 | 0.003 | 0.105 | 547 | 6.67 |
| 6.0 | 0.000 | 0.010 | 0.001 | 0.000 | 0.009 | 0.003 | 0.000 | 0.090 | 0.004 | 0.001 | 0.388 | 0.002 | 0.038 | 599 | 5.16 |
| 6.2 | 0.001 | 0.014 | 0.000 | 0.000 | 0.005 | 0.001 | 0.000 | 0.010 | 0.005 | 0.001 | 0.642 | 0.002 | 0.020 | 736 | 4.9 |
| 6.4 | 0.001 | 0.016 | 0.000 | 0.000 | 0.004 | 0.000 | 0.000 | 0.000 | 0.004 | 0.002 | 0.805 | 0.002 | 0.022 | 876 | 5.38 |
| 6.6 | 0.000 | 0.024 | 0.000 | 0.001 | 0.005 | 0.000 | 0.000 | 0.000 | 0.005 | 0.002 | 0.888 | 0.003 | 0.031 | 930 | 5.7 |
| 6.8 | 0.000 | 0.036 | 0.001 | 0.001 | 0.005 | 0.000 | 0.000 | 0.000 | 0.005 | 0.002 | 0.797 | 0.003 | 0.030 | 850 | 5.29 |
| 7.0 | 0.000 | 0.052 | 0.001 | 0.001 | 0.005 | 0.000 | 0.000 | 0.000 | 0.006 | 0.002 | 0.570 | 0.001 | 0.018 | 665 | 4.21 |
| 7.2 | 0.000 | 0.062 | 0.001 | 0.001 | 0.006 | 0.000 | 0.000 | 0.000 | 0.008 | 0.003 | 0.360 | 0.001 | 0.009 | 456 | 3 |
| 7.4 | 0.000 | 0.056 | 0.001 | 0.001 | 0.004 | 0.000 | 0.000 | 0.000 | 0.010 | 0.003 | 0.225 | 0.001 | 0.005 | 276 | 1.94 |
| 7.6 | 0.000 | 0.024 | 0.001 | 0.000 | 0.002 | 0.000 | 0.000 | 0.000 | 0.004 | 0.001 | 0.078 | 0.000 | 0.001 | 135 | 1.01 |
| 7.8 | 0.000 | 0.003 | 0.000 | 0.000 | 0.000 | 0.000 | 0.000 | 0.000 | 0.001 | 0.000 | 0.009 | 0.000 | 0.000 | 46.1 | 0.362 |
| 14.2 | 0.000 | 0.000 | 0.000 | 0.000 | 0.000 | 0.000 | 0.000 | 0.000 | 0.000 | 0.000 | 0.000 | 0.008 | 0.000 | 42.3 | 2.52 |
| 14.4 | 0.000 | 0.000 | 0.000 | 0.000 | 0.000 | 0.000 | 0.000 | 0.000 | 0.001 | 0.001 | 0.001 | 0.064 | 0.000 | 123 | 7.35 |
| 14.6 | 0.000 | 0.000 | 0.000 | 0.000 | 0.000 | 0.000 | 0.000 | 0.000 | 0.001 | 0.001 | 0.001 | 0.131 | 0.000 | 299 | 17.9 |
| 14.8 | 0.000 | 0.000 | 0.000 | 0.001 | 0.002 | 0.000 | 0.001 | 0.001 | 0.000 | 0.000 | 0.000 | 0.331 | 0.001 | 638 | 38.2 |
| 15.0 | 0.000 | 0.000 | 0.001 | 0.003 | 0.004 | 0.000 | 0.002 | 0.003 | 0.001 | 0.001 | 0.001 | 0.843 | 0.002 | 1050 | 62.6 |
| 15.2 | 0.000 | 0.000 | 0.002 | 0.004 | 0.003 | 0.001 | 0.004 | 0.004 | 0.001 | 0.002 | 0.002 | 1.037 | 0.002 | 1210 | 72.6 |
| 15.4 | 0.000 | 0.000 | 0.002 | 0.002 | 0.001 | 0.002 | 0.003 | 0.003 | 0.001 | 0.001 | 0.001 | 0.698 | 0.002 | 1030 | 61.6 |
| 15.6 | 0.000 | 0.000 | 0.002 | 0.001 | 0.000 | 0.003 | 0.002 | 0.001 | 0.001 | 0.001 | 0.001 | 0.428 | 0.002 | 725 | 43.4 |
| 15.8 | 0.000 | 0.000 | 0.002 | 0.000 | 0.000 | 0.003 | 0.001 | 0.000 | 0.001 | 0.001 | 0.001 | 0.311 | 0.001 | 491 | 29.4 |
| 16.0 | 0.000 | 0.000 | 0.001 | 0.000 | 0.000 | 0.002 | 0.000 | 0.000 | 0.001 | 0.001 | 0.001 | 0.220 | 0.001 | 322 | 19.2 |
| 16.2 | 0.000 | 0.000 | 0.000 | 0.000 | 0.000 | 0.001 | 0.000 | 0.000 | 0.001 | 0.000 | 0.001 | 0.104 | 0.000 | 176 | 10.5 |
| 16.4 | 0.000 | 0.000 | 0.000 | 0.000 | 0.000 | 0.000 | 0.000 | 0.000 | 0.000 | 0.000 | 0.000 | 0.016 | 0.000 | 68.8 | 4.11 |
| 16.6 | 0.000 | 0.000 | 0.000 | 0.000 | 0.000 | 0.000 | 0.000 | 0.000 | 0.000 | 0.000 | 0.000 | 0.001 | 0.000 | 17.1 | 1.02 |
| 18.8 | 0.002 | 0.000 | 0.000 | 0.000 | 0.000 | 0.000 | 0.000 | 0.000 | 0.000 | 0.000 | 0.000 | 0.000 | 0.000 | 18.5 | 0.362 |
| 19.0 | 0.031 | 0.000 | 0.000 | 0.000 | 0.000 | 0.000 | 0.000 | 0.000 | 0.000 | 0.001 | 0.001 | 0.000 | 0.000 | 57.6 | 1.13 |
| 19.2 | 0.109 | 0.000 | 0.001 | 0.001 | 0.001 | 0.000 | 0.000 | 0.000 | 0.001 | 0.003 | 0.003 | 0.000 | 0.000 | 113 | 2.23 |
| 19.4 | 0.157 | 0.000 | 0.001 | 0.001 | 0.001 | 0.000 | 0.000 | 0.000 | 0.003 | 0.004 | 0.004 | 0.000 | 0.000 | 147 | 2.92 |
| 19.6 | 0.129 | 0.000 | 0.001 | 0.001 | 0.001 | 0.000 | 0.000 | 0.000 | 0.004 | 0.003 | 0.003 | 0.000 | 0.000 | 132 | 2.65 |
| 19.8 | 0.066 | 0.000 | 0.001 | 0.000 | 0.001 | 0.000 | 0.000 | 0.000 | 0.002 | 0.001 | 0.001 | 0.000 | 0.000 | 82.4 | 1.67 |
| 20.0 | 0.012 | 0.000 | 0.000 | 0.000 | 0.000 | 0.000 | 0.000 | 0.000 | 0.000 | 0.000 | 0.000 | 0.000 | 0.000 | 34.5 | 0.707 |
| 20.2 | 0.000 | 0.000 | 0.000 | 0.000 | 0.000 | 0.000 | 0.000 | 0.000 | 0.000 | 0.000 | 0.000 | 0.000 | 0.000 | 9.09 | 0.187 |

The peaks at 1.5 keV are below. A peak's place in LAK is the energy that has the same share of the electrons above it.

| Phase | Binding energy (eV) | In LAK (eV) | Height (b/eV per atom) | Made of |
| --- | --- | --- | --- | --- |
| F1-1 | 2.7 ± 0.2 | 2.9 | 887 | Br p 80% |
| F1-1 | 6.6 ± 0.1 | 6.7 | 930 | Zn d 95% |
| F1-1 | 15.2 ± 0.2 | 15.4 | 1210 | Br s 99% |
| F1-1 | 19.4 ± 0.6 | 20.0 | 147 | O s 93% |

### ZnBr2, a competing phase

In r²SCAN, on a 7×7×3 mesh, the highest filled level is at -0.1561 eV. The settings and the last cycles are below, and then, as a sample of VASP's projections, those of the highest filled band at the first k-point. The atoms are 2 Zn, 4 Br, in that order.

```
ENCUT = 500
ISMEAR = 0
SIGMA = 0.03
METAGGA = R2SCAN
LORBIT = 1
RWIGS = 1.22 1.2

       N       E                     dE             d eps       ncg     rms          rms(c)
DAV:   7    -0.770672284229E+02   -0.11480E-04   -0.34966E-05  1320   0.466E-02    0.356E-03
DAV:   8    -0.770672290931E+02   -0.67023E-06   -0.46161E-06   984   0.361E-02
   1 F= -.77067229E+02 E0= -.77067229E+02  d E =-.339703E-19

band    26 # energy   -0.15607014 # occ.  2.00000000
ion      s     py     pz     px    dxy    dyz    dz2    dxz  x2-y2    tot
    1  0.000  0.000  0.000  0.000  0.000  0.021  0.000  0.005  0.000  0.026
    2  0.000  0.000  0.000  0.000  0.000  0.021  0.000  0.005  0.000  0.026
    3  0.000  0.193  0.000  0.015  0.000  0.000  0.000  0.000  0.000  0.209
    4  0.000  0.193  0.000  0.015  0.000  0.000  0.000  0.000  0.000  0.209
    5  0.000  0.059  0.000  0.050  0.000  0.000  0.000  0.000  0.000  0.108
    6  0.000  0.059  0.000  0.050  0.000  0.000  0.000  0.000  0.000  0.108
tot    0.000  0.504  0.000  0.129  0.000  0.041  0.000  0.011  0.000  0.686
```

In LAK, on a 7×7×3 mesh, the highest filled level is at -0.0873 eV. The settings and the last cycles are below, and then, as a sample of VASP's projections, those of the highest filled band at the first k-point. The atoms are 2 Zn, 4 Br, in that order.

```
ENCUT = 500
ISMEAR = 0
SIGMA = 0.03
METAGGA = LAK
LORBIT = 1
RWIGS = 1.22 1.2

       N       E                     dE             d eps       ncg     rms          rms(c)
DAV:   6     0.927852291964E+02   -0.94067E-04   -0.28890E-04  1992   0.143E-01    0.123E-02
DAV:   7     0.927852242503E+02   -0.49461E-05   -0.17030E-05  1744   0.398E-02
   1 F= 0.92785224E+02 E0= 0.92785224E+02  d E =-.289242E-21

band    26 # energy   -0.08727129 # occ.  2.00000000
ion      s     py     pz     px    dxy    dyz    dz2    dxz  x2-y2    tot
    1  0.000  0.000  0.000  0.000  0.000  0.015  0.000  0.012  0.000  0.027
    2  0.000  0.000  0.000  0.000  0.000  0.015  0.000  0.012  0.000  0.027
    3  0.000  0.136  0.000  0.032  0.000  0.000  0.000  0.000  0.000  0.168
    4  0.000  0.136  0.000  0.032  0.000  0.000  0.000  0.000  0.000  0.168
    5  0.000  0.042  0.000  0.105  0.000  0.000  0.000  0.000  0.000  0.147
    6  0.000  0.042  0.000  0.105  0.000  0.000  0.000  0.000  0.000  0.147
tot    0.000  0.355  0.000  0.275  0.000  0.031  0.000  0.024  0.000  0.684
```

The filled states of r²SCAN, per eV and atom, summed from VASP's projections with a Gaussian of standard deviation 0.15 eV, and the two spectra in barns per eV and atom, are below. Rows with next to no filled states are left out.

| Binding energy (eV) | Zn s | Zn p | Zn d | Br s | Br p | Br d | At 1.5 keV | At 6 keV |
| --- | --- | --- | --- | --- | --- | --- | --- | --- |
| -0.4 | 0.000 | 0.000 | 0.000 | 0.000 | 0.002 | 0.000 | 36.9 | 0.958 |
| -0.2 | 0.000 | 0.000 | 0.003 | 0.000 | 0.041 | 0.000 | 144 | 3.75 |
| 0.0 | 0.000 | 0.000 | 0.014 | 0.000 | 0.236 | 0.000 | 364 | 9.44 |
| 0.2 | 0.000 | 0.002 | 0.033 | 0.001 | 0.517 | 0.000 | 635 | 16.5 |
| 0.4 | 0.000 | 0.005 | 0.048 | 0.001 | 0.694 | 0.000 | 843 | 21.8 |
| 0.6 | 0.001 | 0.010 | 0.051 | 0.002 | 0.669 | 0.001 | 968 | 25 |
| 0.8 | 0.002 | 0.020 | 0.065 | 0.003 | 0.782 | 0.001 | 1080 | 27.7 |
| 1.0 | 0.002 | 0.032 | 0.082 | 0.003 | 0.889 | 0.002 | 1170 | 29.8 |
| 1.2 | 0.002 | 0.039 | 0.083 | 0.003 | 0.843 | 0.002 | 1170 | 29.6 |
| 1.4 | 0.004 | 0.046 | 0.083 | 0.003 | 0.747 | 0.002 | 1120 | 28.1 |
| 1.6 | 0.007 | 0.053 | 0.095 | 0.004 | 0.727 | 0.002 | 1050 | 26.4 |
| 1.8 | 0.006 | 0.052 | 0.093 | 0.004 | 0.688 | 0.002 | 925 | 23.2 |
| 2.0 | 0.003 | 0.037 | 0.055 | 0.004 | 0.451 | 0.002 | 731 | 18.4 |
| 2.2 | 0.002 | 0.030 | 0.036 | 0.004 | 0.341 | 0.001 | 571 | 14.5 |
| 2.4 | 0.002 | 0.030 | 0.030 | 0.004 | 0.303 | 0.001 | 517 | 13.2 |
| 2.6 | 0.004 | 0.041 | 0.038 | 0.004 | 0.397 | 0.001 | 513 | 13.2 |
| 2.8 | 0.004 | 0.038 | 0.035 | 0.004 | 0.363 | 0.001 | 431 | 11.2 |
| 3.0 | 0.004 | 0.012 | 0.011 | 0.002 | 0.121 | 0.000 | 272 | 7.26 |
| 3.2 | 0.014 | 0.001 | 0.007 | 0.005 | 0.046 | 0.000 | 175 | 5.2 |
| 3.4 | 0.035 | 0.000 | 0.015 | 0.010 | 0.090 | 0.001 | 197 | 6.35 |
| 3.6 | 0.061 | 0.001 | 0.025 | 0.014 | 0.150 | 0.001 | 266 | 8.68 |
| 3.8 | 0.072 | 0.002 | 0.029 | 0.014 | 0.166 | 0.002 | 320 | 10.3 |
| 4.0 | 0.071 | 0.003 | 0.033 | 0.011 | 0.159 | 0.002 | 365 | 11.6 |
| 4.2 | 0.105 | 0.005 | 0.057 | 0.010 | 0.225 | 0.003 | 402 | 12.6 |
| 4.4 | 0.106 | 0.006 | 0.055 | 0.009 | 0.230 | 0.003 | 350 | 10.9 |
| 4.6 | 0.031 | 0.002 | 0.014 | 0.003 | 0.071 | 0.001 | 203 | 6.24 |
| 4.8 | 0.002 | 0.000 | 0.001 | 0.000 | 0.006 | 0.000 | 109 | 2.36 |
| 5.0 | 0.000 | 0.000 | 0.007 | 0.000 | 0.000 | 0.000 | 310 | 2.04 |
| 5.2 | 0.000 | 0.000 | 0.319 | 0.001 | 0.003 | 0.000 | 1240 | 6.86 |
| 5.4 | 0.002 | 0.000 | 2.656 | 0.011 | 0.034 | 0.003 | 3000 | 16.9 |
| 5.6 | 0.008 | 0.002 | 5.286 | 0.019 | 0.126 | 0.007 | 4440 | 26 |
| 5.8 | 0.016 | 0.006 | 4.482 | 0.009 | 0.211 | 0.009 | 4220 | 25.6 |
| 6.0 | 0.009 | 0.004 | 2.024 | 0.002 | 0.122 | 0.005 | 2620 | 16.4 |
| 6.2 | 0.001 | 0.000 | 0.253 | 0.000 | 0.016 | 0.001 | 1030 | 6.59 |
| 6.4 | 0.000 | 0.000 | 0.006 | 0.000 | 0.000 | 0.000 | 245 | 1.58 |
| 13.6 | 0.000 | 0.000 | 0.000 | 0.027 | 0.000 | 0.000 | 336 | 20 |
| 13.8 | 0.001 | 0.005 | 0.007 | 0.453 | 0.001 | 0.000 | 1010 | 60.1 |
| 14.0 | 0.007 | 0.018 | 0.024 | 1.638 | 0.004 | 0.000 | 1770 | 105 |
| 14.2 | 0.017 | 0.016 | 0.020 | 1.638 | 0.005 | 0.000 | 1890 | 112 |
| 14.4 | 0.017 | 0.005 | 0.006 | 0.780 | 0.003 | 0.000 | 1300 | 77.4 |
| 14.6 | 0.009 | 0.001 | 0.001 | 0.283 | 0.001 | 0.000 | 624 | 37.3 |
| 14.8 | 0.002 | 0.000 | 0.000 | 0.053 | 0.000 | 0.000 | 217 | 13 |
| 15.0 | 0.000 | 0.000 | 0.000 | 0.003 | 0.000 | 0.000 | 52.9 | 3.17 |

The peaks at 1.5 keV are below. A peak's place in LAK is the energy that has the same share of the electrons above it.

| Phase | Binding energy (eV) | In LAK (eV) | Height (b/eV per atom) | Made of |
| --- | --- | --- | --- | --- |
| ZnBr2 | 1.1 ± <0.1 | 1.1 | 1180 | Br p 90% |
| ZnBr2 | 5.7 ± 0.1 | 5.6 | 4570 | Zn d 96% |
| ZnBr2 | 14.1 ± <0.1 | 14.1 | 1940 | Br s 98% |

### CoBr2, a competing phase

In r²SCAN+U, on a 8×8×5 mesh, the highest filled level is at 1.3554 eV. The settings and the last cycles are below, and then, as a sample of VASP's projections, those of the highest filled band of spin up at the first k-point. The atoms are 1 Co, 2 Br, in that order.

```
ENCUT = 500
ISMEAR = 0
SIGMA = 0.03
ISPIN = 2
LDAU = True
LDAUL = 2 -1
LDAUU = 2.3 0.0
METAGGA = R2SCAN
LORBIT = 1
RWIGS = 1.26 1.2

       N       E                     dE             d eps       ncg     rms          rms(c)
DAV:  20    -0.419407917797E+02   -0.51325E-05   -0.37785E-06  2808   0.609E-02    0.225E-03
DAV:  21    -0.419407919810E+02   -0.20128E-06   -0.18085E-06  2816   0.311E-02
   1 F= -.41940792E+02 E0= -.41940792E+02  d E =-.361056E-12  mag=     3.0000

band    17 # energy    1.25930854 # occ.  1.00000000
ion      s     py     pz     px    dxy    dyz    dz2    dxz  x2-y2  fy3x2   fxyz   fyz2    fz3   fxz2   fzx2    fx3    tot
    1 -0.000  0.000  0.000  0.000  0.038  0.037  0.000  0.014  0.101  0.000  0.000  0.000  0.000  0.000  0.000  0.000  0.190
    2  0.000  0.202  0.000  0.076  0.000  0.000  0.000  0.000  0.000  0.000  0.000  0.000  0.000  0.000  0.000  0.000  0.278
    3  0.000  0.202  0.000  0.076  0.000  0.000  0.000  0.000  0.000  0.000  0.000  0.000  0.000  0.000  0.000  0.000  0.278
tot   -0.000  0.404  0.000  0.151  0.038  0.037  0.000  0.014  0.102  0.000  0.000  0.000  0.000  0.000  0.000  0.000  0.745
```

In LAK+U, on a 8×8×5 mesh, the highest filled level is at 1.4308 eV. The settings and the last cycles are below, and then, as a sample of VASP's projections, those of the highest filled band of spin up at the first k-point. The atoms are 1 Co, 2 Br, in that order.

```
ENCUT = 500
ISMEAR = 0
SIGMA = 0.03
ISPIN = 2
LDAU = True
LDAUL = 2 -1
LDAUU = 2.3 0.0
METAGGA = LAK
LORBIT = 1
RWIGS = 1.26 1.2

       N       E                     dE             d eps       ncg     rms          rms(c)
DAV:  18     0.383297134198E+02   -0.43484E-04   -0.10055E-04  5512   0.366E-01    0.847E-03
DAV:  19     0.383297127721E+02   -0.64772E-06   -0.33607E-06  4040   0.740E-02
   1 F= 0.38329713E+02 E0= 0.38329713E+02  d E =-.752800E-24  mag=     3.0000

band    17 # energy    1.33491313 # occ.  1.00000000
ion      s     py     pz     px    dxy    dyz    dz2    dxz  x2-y2  fy3x2   fxyz   fyz2    fz3   fxz2   fzx2    fx3    tot
    1 -0.000  0.000  0.000  0.000  0.038  0.038  0.000  0.015  0.100  0.000  0.000  0.000  0.000  0.000  0.000  0.000  0.191
    2  0.000  0.199  0.000  0.077  0.000  0.000  0.000  0.000  0.000  0.000  0.000  0.000  0.000  0.000  0.000  0.000  0.276
    3  0.000  0.199  0.000  0.077  0.000  0.000  0.000  0.000  0.000  0.000  0.000  0.000  0.000  0.000  0.000  0.000  0.276
tot   -0.000  0.398  0.000  0.153  0.039  0.038  0.000  0.015  0.100  0.000  0.000  0.000  0.000  0.000  0.000  0.000  0.743
```

The filled states of r²SCAN+U, per eV and atom, summed from VASP's projections with a Gaussian of standard deviation 0.15 eV, and the two spectra in barns per eV and atom, are below. Rows with next to no filled states are left out.

| Binding energy (eV) | Co s | Co p | Co d | Br s | Br p | Br d | At 1.5 keV | At 6 keV |
| --- | --- | --- | --- | --- | --- | --- | --- | --- |
| -0.4 | 0.000 | 0.000 | 0.000 | 0.000 | 0.001 | 0.000 | 29.8 | 0.726 |
| -0.2 | 0.000 | 0.000 | 0.009 | 0.000 | 0.029 | 0.000 | 126 | 3.04 |
| 0.0 | 0.000 | 0.000 | 0.057 | 0.000 | 0.178 | 0.000 | 354 | 8.36 |
| 0.2 | 0.000 | 0.002 | 0.191 | 0.001 | 0.466 | 0.001 | 697 | 16 |
| 0.4 | 0.001 | 0.008 | 0.486 | 0.002 | 0.732 | 0.002 | 995 | 22 |
| 0.6 | 0.001 | 0.012 | 0.594 | 0.003 | 0.697 | 0.002 | 1070 | 23 |
| 0.8 | 0.002 | 0.011 | 0.501 | 0.003 | 0.507 | 0.002 | 950 | 19.9 |
| 1.0 | 0.004 | 0.011 | 0.461 | 0.004 | 0.402 | 0.002 | 801 | 16.7 |
| 1.2 | 0.004 | 0.012 | 0.318 | 0.004 | 0.371 | 0.002 | 722 | 15.7 |
| 1.4 | 0.002 | 0.014 | 0.224 | 0.004 | 0.431 | 0.002 | 749 | 17 |
| 1.6 | 0.001 | 0.019 | 0.285 | 0.005 | 0.541 | 0.002 | 864 | 20 |
| 1.8 | 0.002 | 0.027 | 0.337 | 0.005 | 0.668 | 0.004 | 989 | 22.9 |
| 2.0 | 0.003 | 0.030 | 0.373 | 0.004 | 0.662 | 0.004 | 1050 | 24.1 |
| 2.2 | 0.005 | 0.031 | 0.427 | 0.004 | 0.677 | 0.004 | 1030 | 23.4 |
| 2.4 | 0.008 | 0.029 | 0.382 | 0.003 | 0.567 | 0.004 | 928 | 20.3 |
| 2.6 | 0.011 | 0.022 | 0.420 | 0.003 | 0.374 | 0.003 | 796 | 16 |
| 2.8 | 0.012 | 0.016 | 0.642 | 0.003 | 0.272 | 0.003 | 703 | 12.6 |
| 3.0 | 0.013 | 0.013 | 0.687 | 0.004 | 0.225 | 0.003 | 620 | 10.6 |
| 3.2 | 0.010 | 0.011 | 0.358 | 0.005 | 0.185 | 0.002 | 545 | 10.3 |
| 3.4 | 0.016 | 0.017 | 0.231 | 0.009 | 0.274 | 0.002 | 544 | 12.1 |
| 3.6 | 0.025 | 0.024 | 0.212 | 0.014 | 0.377 | 0.003 | 583 | 14.2 |
| 3.8 | 0.029 | 0.021 | 0.158 | 0.015 | 0.353 | 0.002 | 582 | 14.7 |
| 4.0 | 0.040 | 0.010 | 0.163 | 0.014 | 0.283 | 0.002 | 568 | 13.9 |
| 4.2 | 0.050 | 0.004 | 0.352 | 0.012 | 0.255 | 0.003 | 616 | 13.2 |
| 4.4 | 0.042 | 0.004 | 0.665 | 0.010 | 0.236 | 0.003 | 741 | 13.3 |
| 4.6 | 0.036 | 0.004 | 1.077 | 0.009 | 0.277 | 0.005 | 859 | 13.5 |
| 4.8 | 0.031 | 0.004 | 1.208 | 0.006 | 0.293 | 0.006 | 802 | 11.8 |
| 5.0 | 0.017 | 0.002 | 0.536 | 0.003 | 0.146 | 0.003 | 521 | 7.65 |
| 5.2 | 0.004 | 0.000 | 0.085 | 0.001 | 0.029 | 0.000 | 219 | 3.3 |
| 5.4 | 0.000 | 0.000 | 0.007 | 0.000 | 0.003 | 0.000 | 58.4 | 0.92 |
| 13.6 | 0.000 | 0.000 | 0.000 | 0.001 | 0.000 | 0.000 | 76.7 | 4.6 |
| 13.8 | 0.000 | 0.000 | 0.001 | 0.059 | 0.000 | 0.000 | 338 | 20.3 |
| 14.0 | 0.001 | 0.003 | 0.005 | 0.508 | 0.001 | 0.000 | 896 | 53.7 |
| 14.2 | 0.002 | 0.009 | 0.013 | 1.290 | 0.002 | 0.000 | 1490 | 89 |
| 14.4 | 0.004 | 0.011 | 0.012 | 1.382 | 0.003 | 0.000 | 1610 | 96.5 |
| 14.6 | 0.006 | 0.007 | 0.004 | 0.780 | 0.003 | 0.000 | 1230 | 73.8 |
| 14.8 | 0.008 | 0.003 | 0.001 | 0.420 | 0.002 | 0.000 | 765 | 45.8 |
| 15.0 | 0.008 | 0.001 | 0.000 | 0.280 | 0.002 | 0.000 | 447 | 26.8 |
| 15.2 | 0.005 | 0.000 | 0.000 | 0.141 | 0.001 | 0.000 | 239 | 14.3 |
| 15.4 | 0.001 | 0.000 | 0.000 | 0.034 | 0.000 | 0.000 | 100 | 5.99 |
| 15.6 | 0.000 | 0.000 | 0.000 | 0.003 | 0.000 | 0.000 | 28.7 | 1.72 |

The peaks at 1.5 keV are below. A peak's place in LAK is the energy that has the same share of the electrons above it.

| Phase | Binding energy (eV) | In LAK (eV) | Height (b/eV per atom) | Made of |
| --- | --- | --- | --- | --- |
| CoBr2 | 0.6 ± 0.1 | 0.5 | 1070 | Br p 74%, Co d 25% |
| CoBr2 | 2.1 ± <0.1 | 2.1 | 1050 | Br p 78%, Co d 19% |
| CoBr2 | 4.7 ± <0.1 | 4.7 | 862 | Co d 58%, Br p 37% |
| CoBr2 | 14.3 ± <0.1 | 14.3 | 1630 | Br s 99% |

### FeBr2, a competing phase

In r²SCAN, on a 12×12×6 mesh, the Fermi level is at 3.0735 eV. The settings and the last cycles are below, and then, as a sample of VASP's projections, those of the highest filled band of spin up at the first k-point. The atoms are 1 Fe, 2 Br, in that order.

```
ENCUT = 500
ISMEAR = 0
SIGMA = 0.1
ISPIN = 2
METAGGA = R2SCAN
LORBIT = 1
RWIGS = 1.32 1.2

       N       E                     dE             d eps       ncg     rms          rms(c)
DAV:  16    -0.441684777941E+02   -0.89900E-05   -0.12600E-05 19640   0.103E-01    0.125E-02
DAV:  17    -0.441684791671E+02   -0.13730E-05   -0.35517E-06 14560   0.887E-02
   1 F= -.44168479E+02 E0= -.44162458E+02  d E =-.120423E-01  mag=     3.9999

band    17 # energy    1.71967953 # occ.  1.00000000
ion      s     py     pz     px    dxy    dyz    dz2    dxz  x2-y2  fy3x2   fxyz   fyz2    fz3   fxz2   fzx2    fx3    tot
    1  0.000  0.000  0.000  0.000  0.098  0.052  0.000  0.053  0.095  0.000  0.000  0.000  0.000  0.000  0.000  0.000  0.298
    2  0.000  0.120  0.000  0.124  0.000  0.000  0.000  0.000  0.000  0.000  0.000  0.000  0.000  0.000  0.000  0.000  0.245
    3  0.000  0.120  0.000  0.124  0.000  0.000  0.000  0.000  0.000  0.000  0.000  0.000  0.000  0.000  0.000  0.000  0.245
tot    0.000  0.240  0.000  0.248  0.098  0.052  0.000  0.054  0.095  0.000  0.000  0.000  0.000  0.000  0.000  0.000  0.787
```

In LAK, on a 12×12×6 mesh, the Fermi level is at 3.4492 eV. The settings and the last cycles are below, and then, as a sample of VASP's projections, those of the highest filled band of spin up at the first k-point. The atoms are 1 Fe, 2 Br, in that order.

```
ENCUT = 500
ISMEAR = 0
SIGMA = 0.1
ISPIN = 2
METAGGA = LAK
LORBIT = 1
RWIGS = 1.32 1.2

       N       E                     dE             d eps       ncg     rms          rms(c)
DAV:  17     0.345926919671E+02    0.48997E-05   -0.47668E-06 13024   0.506E-02    0.519E-03
DAV:  18     0.345926924945E+02    0.52744E-06   -0.13619E-06 10184   0.348E-02
   1 F= 0.34592692E+02 E0= 0.34598570E+02  d E =-.117557E-01  mag=     4.0000

band    17 # energy    1.76742497 # occ.  1.00000000
ion      s     py     pz     px    dxy    dyz    dz2    dxz  x2-y2  fy3x2   fxyz   fyz2    fz3   fxz2   fzx2    fx3    tot
    1 -0.000  0.000  0.000  0.000  0.039  0.083  0.000  0.021  0.151  0.000  0.000  0.000  0.000  0.000  0.000  0.000  0.294
    2  0.000  0.194  0.000  0.050  0.000  0.000  0.000  0.000  0.000  0.000  0.000  0.000  0.000  0.000  0.000  0.000  0.245
    3  0.000  0.194  0.000  0.050  0.000  0.000  0.000  0.000  0.000  0.000  0.000  0.000  0.000  0.000  0.000  0.000  0.245
tot   -0.000  0.389  0.000  0.100  0.039  0.083  0.000  0.021  0.151  0.000  0.000  0.000  0.000  0.000  0.000  0.000  0.784
```

The filled states of r²SCAN, per eV and atom, summed from VASP's projections with a Gaussian of standard deviation 0.15 eV, and the two spectra in barns per eV and atom, are below. Rows with next to no filled states are left out.

| Binding energy (eV) | Fe s | Fe p | Fe d | Br s | Br p | Br d | At 1.5 keV | At 6 keV |
| --- | --- | --- | --- | --- | --- | --- | --- | --- |
| -0.4 | 0.000 | 0.000 | 0.005 | 0.000 | 0.000 | 0.000 | 19.9 | 0.151 |
| -0.2 | 0.000 | 0.000 | 0.076 | 0.000 | 0.004 | 0.001 | 67.2 | 0.504 |
| 0.0 | 0.001 | 0.001 | 0.338 | 0.001 | 0.016 | 0.003 | 139 | 1.02 |
| 0.2 | 0.003 | 0.001 | 0.574 | 0.001 | 0.021 | 0.006 | 175 | 1.27 |
| 0.4 | 0.002 | 0.000 | 0.336 | 0.001 | 0.010 | 0.004 | 133 | 0.949 |
| 0.6 | 0.000 | 0.000 | 0.050 | 0.000 | 0.001 | 0.001 | 60.8 | 0.443 |
| 0.8 | 0.000 | 0.000 | 0.002 | 0.000 | 0.000 | 0.000 | 24.8 | 0.324 |
| 1.0 | 0.000 | 0.000 | 0.003 | 0.000 | 0.004 | 0.000 | 53.2 | 1.2 |
| 1.2 | 0.000 | 0.000 | 0.039 | 0.000 | 0.060 | 0.000 | 169 | 3.9 |
| 1.4 | 0.000 | 0.000 | 0.172 | 0.001 | 0.253 | 0.001 | 348 | 8.01 |
| 1.6 | 0.000 | 0.001 | 0.276 | 0.002 | 0.375 | 0.001 | 478 | 10.9 |
| 1.8 | 0.000 | 0.001 | 0.272 | 0.003 | 0.322 | 0.002 | 483 | 11 |
| 2.0 | 0.000 | 0.002 | 0.234 | 0.003 | 0.247 | 0.002 | 405 | 9.21 |
| 2.2 | 0.000 | 0.002 | 0.124 | 0.002 | 0.167 | 0.001 | 336 | 7.92 |
| 2.4 | 0.000 | 0.006 | 0.048 | 0.001 | 0.210 | 0.001 | 349 | 8.68 |
| 2.6 | 0.000 | 0.012 | 0.063 | 0.001 | 0.324 | 0.001 | 446 | 11.2 |
| 2.8 | 0.001 | 0.016 | 0.127 | 0.002 | 0.388 | 0.001 | 593 | 14.6 |
| 3.0 | 0.002 | 0.021 | 0.260 | 0.003 | 0.504 | 0.002 | 789 | 18.9 |
| 3.2 | 0.004 | 0.026 | 0.437 | 0.005 | 0.657 | 0.002 | 1010 | 23.6 |
| 3.4 | 0.006 | 0.029 | 0.568 | 0.005 | 0.796 | 0.003 | 1180 | 27.2 |
| 3.6 | 0.008 | 0.031 | 0.650 | 0.005 | 0.810 | 0.004 | 1230 | 27.6 |
| 3.8 | 0.011 | 0.030 | 0.783 | 0.005 | 0.660 | 0.004 | 1140 | 24.7 |
| 4.0 | 0.011 | 0.027 | 0.777 | 0.005 | 0.514 | 0.004 | 970 | 20.3 |
| 4.2 | 0.008 | 0.024 | 0.549 | 0.004 | 0.407 | 0.004 | 760 | 15.9 |
| 4.4 | 0.006 | 0.018 | 0.315 | 0.004 | 0.297 | 0.003 | 565 | 12.2 |
| 4.6 | 0.006 | 0.012 | 0.187 | 0.003 | 0.207 | 0.002 | 456 | 10.1 |
| 4.8 | 0.007 | 0.014 | 0.251 | 0.005 | 0.232 | 0.002 | 494 | 10.9 |
| 5.0 | 0.008 | 0.020 | 0.417 | 0.008 | 0.339 | 0.003 | 659 | 14.5 |
| 5.2 | 0.017 | 0.027 | 0.636 | 0.012 | 0.514 | 0.005 | 836 | 18.7 |
| 5.4 | 0.032 | 0.025 | 0.571 | 0.014 | 0.543 | 0.005 | 897 | 20.9 |
| 5.6 | 0.047 | 0.023 | 0.326 | 0.015 | 0.503 | 0.004 | 826 | 20.5 |
| 5.8 | 0.057 | 0.016 | 0.203 | 0.013 | 0.436 | 0.003 | 683 | 18 |
| 6.0 | 0.058 | 0.005 | 0.113 | 0.010 | 0.308 | 0.002 | 508 | 14 |
| 6.2 | 0.044 | 0.002 | 0.059 | 0.005 | 0.194 | 0.002 | 335 | 9.47 |
| 6.4 | 0.025 | 0.001 | 0.030 | 0.002 | 0.102 | 0.001 | 190 | 5.47 |
| 6.6 | 0.010 | 0.000 | 0.011 | 0.001 | 0.039 | 0.000 | 88.5 | 2.56 |
| 6.8 | 0.002 | 0.000 | 0.002 | 0.000 | 0.006 | 0.000 | 30.7 | 0.89 |
| 15.4 | 0.000 | 0.000 | 0.000 | 0.007 | 0.000 | 0.000 | 140 | 8.37 |
| 15.6 | 0.000 | 0.001 | 0.002 | 0.155 | 0.000 | 0.000 | 506 | 30.4 |
| 15.8 | 0.001 | 0.006 | 0.009 | 0.792 | 0.001 | 0.000 | 1130 | 67.7 |
| 16.0 | 0.003 | 0.012 | 0.014 | 1.430 | 0.003 | 0.000 | 1620 | 96.9 |
| 16.2 | 0.006 | 0.012 | 0.010 | 1.251 | 0.003 | 0.000 | 1560 | 93.4 |
| 16.4 | 0.008 | 0.006 | 0.002 | 0.647 | 0.002 | 0.000 | 1090 | 65.4 |
| 16.6 | 0.008 | 0.002 | 0.000 | 0.351 | 0.002 | 0.000 | 632 | 37.9 |
| 16.8 | 0.006 | 0.001 | 0.000 | 0.198 | 0.001 | 0.000 | 333 | 20 |
| 17.0 | 0.002 | 0.000 | 0.000 | 0.068 | 0.000 | 0.000 | 151 | 9.03 |
| 17.2 | 0.000 | 0.000 | 0.000 | 0.009 | 0.000 | 0.000 | 50.6 | 3.03 |

The peaks at 1.5 keV are below. A peak's place in LAK is the energy that has the same share of the electrons above it.

| Phase | Binding energy (eV) | In LAK (eV) | Height (b/eV per atom) | Made of |
| --- | --- | --- | --- | --- |
| FeBr2 | 0.2 ± <0.1 | 0.2 | 175 | Fe d 87%, Br p 11% |
| FeBr2 | 1.7 ± 0.3 | 2.0 | 496 | Br p 80%, Fe d 19% |
| FeBr2 | 3.6 ± 0.3 | 3.9 | 1230 | Br p 76%, Fe d 21% |
| FeBr2 | 5.4 ± 0.3 | 5.7 | 897 | Br p 71%, Fe d 21% |
| FeBr2 | 16.1 ± 0.3 | 16.4 | 1660 | Br s 99% |

### Fe3O4, a competing phase

In r²SCAN, on a 8×8×8 mesh, the Fermi level is at 6.7276 eV. The settings and the last cycles are below, and then, as a sample of VASP's projections, those of the highest filled band of spin up at the first k-point. The atoms are 8 O, 6 Fe, in that order.

```
ENCUT = 500
ISMEAR = 0
SIGMA = 0.1
ISPIN = 2
METAGGA = R2SCAN
LORBIT = 1
RWIGS = 0.85 1.32

       N       E                     dE             d eps       ncg     rms          rms(c)
DAV:  18    -0.163386051306E+03   -0.18368E-04   -0.32342E-04 16928   0.233E-01    0.342E-02
DAV:  19    -0.163386060593E+03   -0.92871E-05   -0.39723E-05 10576   0.163E-01
   1 F= -.16338606E+03 E0= -.16337129E+03  d E =-.295498E-01  mag=    28.0002

band    86 # energy    5.82277768 # occ.  1.00000000
ion      s     py     pz     px    dxy    dyz    dz2    dxz  x2-y2  fy3x2   fxyz   fyz2    fz3   fxz2   fzx2    fx3    tot
    1  0.000  0.031  0.000  0.030  0.000  0.000  0.000  0.000  0.000  0.000  0.000  0.000  0.000  0.000  0.000  0.000  0.061
    2  0.000  0.031  0.000  0.030  0.000  0.000  0.000  0.000  0.000  0.000  0.000  0.000  0.000  0.000  0.000  0.000  0.061
    3  0.000  0.031  0.000  0.030  0.000  0.000  0.000  0.000  0.000  0.000  0.000  0.000  0.000  0.000  0.000  0.000  0.061
    4  0.000  0.031  0.000  0.030  0.000  0.000  0.000  0.000  0.000  0.000  0.000  0.000  0.000  0.000  0.000  0.000  0.061
    5  0.000  0.031  0.000  0.030  0.000  0.000  0.000  0.000  0.000  0.000  0.000  0.000  0.000  0.000  0.000  0.000  0.061
    6  0.000  0.031  0.000  0.030  0.000  0.000  0.000  0.000  0.000  0.000  0.000  0.000  0.000  0.000  0.000  0.000  0.061
    7  0.000  0.031  0.000  0.030  0.000  0.000  0.000  0.000  0.000  0.000  0.000  0.000  0.000  0.000  0.000  0.000  0.061
    8  0.000  0.031  0.000  0.030  0.000  0.000  0.000  0.000  0.000  0.000  0.000  0.000  0.000  0.000  0.000  0.000  0.061
    9  0.000  0.000  0.000  0.000  0.000  0.004  0.000  0.004  0.074  0.000  0.000  0.000  0.000  0.000  0.000  0.000  0.082
   10  0.000  0.000  0.000  0.000  0.000  0.004  0.000  0.004  0.074  0.000  0.000  0.000  0.000  0.000  0.000  0.000  0.082
   11  0.000  0.000  0.000  0.000  0.000  0.004  0.000  0.004  0.074  0.000  0.000  0.000  0.000  0.000  0.000  0.000  0.082
   12  0.000  0.000  0.000  0.000  0.000  0.004  0.000  0.004  0.074  0.000  0.000  0.000  0.000  0.000  0.000  0.000  0.082
   13  0.000  0.000  0.000  0.000  0.000  0.000  0.000  0.000  0.032  0.000  0.000  0.000  0.000  0.000  0.000  0.000  0.032
   14  0.000  0.000  0.000  0.000  0.000  0.000  0.000  0.000  0.032  0.000  0.000  0.000  0.000  0.000  0.000  0.000  0.032
tot    0.000  0.248  0.000  0.242  0.000  0.016  0.000  0.016  0.362  0.000  0.000  0.000  0.000  0.000  0.000  0.000  0.884
```

In LAK, on a 8×8×8 mesh, the Fermi level is at 7.2693 eV. The settings and the last cycles are below, and then, as a sample of VASP's projections, those of the highest filled band of spin up at the first k-point. The atoms are 8 O, 6 Fe, in that order.

```
ENCUT = 500
ISMEAR = 0
SIGMA = 0.1
ISPIN = 2
METAGGA = LAK
LORBIT = 1
RWIGS = 0.85 1.32

       N       E                     dE             d eps       ncg     rms          rms(c)
DAV:  24    -0.518973176520E+02    0.22779E-04   -0.52883E-06  8224   0.439E-02    0.134E-03
DAV:  25    -0.518973163432E+02    0.13088E-05   -0.45506E-06  7904   0.502E-02
   1 F= -.51897316E+02 E0= -.51883016E+02  d E =-.286010E-01  mag=    28.0000

band    86 # energy    5.92774912 # occ.  1.00000000
ion      s     py     pz     px    dxy    dyz    dz2    dxz  x2-y2  fy3x2   fxyz   fyz2    fz3   fxz2   fzx2    fx3    tot
    1  0.000  0.031  0.000  0.031  0.000  0.000  0.000  0.000  0.000  0.000  0.000  0.000  0.000  0.000  0.000  0.000  0.063
    2  0.000  0.031  0.000  0.031  0.000  0.000  0.000  0.000  0.000  0.000  0.000  0.000  0.000  0.000  0.000  0.000  0.063
    3  0.000  0.031  0.000  0.031  0.000  0.000  0.000  0.000  0.000  0.000  0.000  0.000  0.000  0.000  0.000  0.000  0.063
    4  0.000  0.031  0.000  0.031  0.000  0.000  0.000  0.000  0.000  0.000  0.000  0.000  0.000  0.000  0.000  0.000  0.063
    5  0.000  0.031  0.000  0.031  0.000  0.000  0.000  0.000  0.000  0.000  0.000  0.000  0.000  0.000  0.000  0.000  0.063
    6  0.000  0.031  0.000  0.031  0.000  0.000  0.000  0.000  0.000  0.000  0.000  0.000  0.000  0.000  0.000  0.000  0.063
    7  0.000  0.031  0.000  0.031  0.000  0.000  0.000  0.000  0.000  0.000  0.000  0.000  0.000  0.000  0.000  0.000  0.063
    8  0.000  0.031  0.000  0.031  0.000  0.000  0.000  0.000  0.000  0.000  0.000  0.000  0.000  0.000  0.000  0.000  0.063
    9  0.000  0.000  0.000  0.000  0.000  0.004  0.000  0.004  0.071  0.000  0.000  0.000  0.000  0.000  0.000  0.000  0.079
   10  0.000  0.000  0.000  0.000  0.000  0.004  0.000  0.004  0.071  0.000  0.000  0.000  0.000  0.000  0.000  0.000  0.079
   11  0.000  0.000  0.000  0.000  0.000  0.004  0.000  0.004  0.071  0.000  0.000  0.000  0.000  0.000  0.000  0.000  0.079
   12  0.000  0.000  0.000  0.000  0.000  0.004  0.000  0.004  0.071  0.000  0.000  0.000  0.000  0.000  0.000  0.000  0.079
   13  0.000  0.000  0.000  0.000  0.000  0.000  0.000  0.000  0.031  0.000  0.000  0.000  0.000  0.000  0.000  0.000  0.031
   14  0.000  0.000  0.000  0.000  0.000  0.000  0.000  0.000  0.031  0.000  0.000  0.000  0.000  0.000  0.000  0.000  0.031
tot    0.000  0.250  0.000  0.250  0.000  0.015  0.000  0.015  0.348  0.000  0.000  0.000  0.000  0.000  0.000  0.000  0.879
```

The filled states of r²SCAN, per eV and atom, summed from VASP's projections with a Gaussian of standard deviation 0.15 eV, and the two spectra in barns per eV and atom, are below. Rows with next to no filled states are left out.

| Binding energy (eV) | O s | O p | Fe s | Fe p | Fe d | Fe f | At 1.5 keV | At 6 keV |
| --- | --- | --- | --- | --- | --- | --- | --- | --- |
| -0.4 | 0.000 | 0.000 | 0.000 | 0.000 | 0.003 | 0.000 | 8.95 | 0.0411 |
| -0.2 | 0.000 | 0.001 | 0.000 | 0.000 | 0.041 | 0.000 | 29.1 | 0.134 |
| 0.0 | 0.000 | 0.006 | 0.001 | 0.000 | 0.169 | 0.000 | 57.1 | 0.262 |
| 0.2 | 0.000 | 0.010 | 0.001 | 0.000 | 0.246 | 0.001 | 68.4 | 0.31 |
| 0.4 | 0.000 | 0.005 | 0.000 | 0.000 | 0.126 | 0.000 | 51.9 | 0.232 |
| 0.6 | 0.000 | 0.005 | 0.000 | 0.000 | 0.028 | 0.000 | 33.9 | 0.153 |
| 0.8 | 0.000 | 0.055 | 0.000 | 0.001 | 0.049 | 0.001 | 42.4 | 0.205 |
| 1.0 | 0.001 | 0.177 | 0.000 | 0.004 | 0.157 | 0.002 | 73.1 | 0.372 |
| 1.2 | 0.002 | 0.239 | 0.001 | 0.007 | 0.223 | 0.003 | 101 | 0.541 |
| 1.4 | 0.003 | 0.233 | 0.001 | 0.009 | 0.234 | 0.003 | 113 | 0.634 |
| 1.6 | 0.004 | 0.197 | 0.001 | 0.009 | 0.219 | 0.003 | 108 | 0.646 |
| 1.8 | 0.005 | 0.145 | 0.002 | 0.008 | 0.180 | 0.002 | 91.2 | 0.593 |
| 2.0 | 0.004 | 0.095 | 0.003 | 0.007 | 0.124 | 0.002 | 71.1 | 0.502 |
| 2.2 | 0.002 | 0.080 | 0.002 | 0.006 | 0.083 | 0.002 | 57.9 | 0.436 |
| 2.4 | 0.002 | 0.099 | 0.002 | 0.008 | 0.088 | 0.003 | 58.6 | 0.455 |
| 2.6 | 0.002 | 0.126 | 0.003 | 0.012 | 0.121 | 0.004 | 70.5 | 0.56 |
| 2.8 | 0.003 | 0.139 | 0.004 | 0.014 | 0.142 | 0.004 | 88.9 | 0.722 |
| 3.0 | 0.004 | 0.237 | 0.005 | 0.022 | 0.174 | 0.007 | 112 | 0.927 |
| 3.2 | 0.004 | 0.358 | 0.006 | 0.032 | 0.218 | 0.011 | 132 | 1.11 |
| 3.4 | 0.004 | 0.332 | 0.006 | 0.032 | 0.213 | 0.010 | 142 | 1.2 |
| 3.6 | 0.004 | 0.297 | 0.007 | 0.030 | 0.212 | 0.008 | 152 | 1.31 |
| 3.8 | 0.004 | 0.288 | 0.011 | 0.027 | 0.270 | 0.008 | 183 | 1.59 |
| 4.0 | 0.004 | 0.387 | 0.021 | 0.030 | 0.448 | 0.009 | 231 | 1.98 |
| 4.2 | 0.004 | 0.507 | 0.023 | 0.033 | 0.507 | 0.011 | 264 | 2.17 |
| 4.4 | 0.005 | 0.512 | 0.014 | 0.034 | 0.475 | 0.010 | 276 | 2.1 |
| 4.6 | 0.006 | 0.319 | 0.010 | 0.028 | 0.530 | 0.006 | 297 | 2.06 |
| 4.8 | 0.006 | 0.274 | 0.011 | 0.028 | 0.724 | 0.006 | 345 | 2.25 |
| 5.0 | 0.004 | 0.379 | 0.016 | 0.035 | 0.949 | 0.008 | 382 | 2.45 |
| 5.2 | 0.003 | 0.361 | 0.016 | 0.029 | 0.851 | 0.007 | 352 | 2.31 |
| 5.4 | 0.002 | 0.275 | 0.014 | 0.021 | 0.486 | 0.005 | 269 | 1.92 |
| 5.6 | 0.002 | 0.227 | 0.014 | 0.019 | 0.324 | 0.004 | 196 | 1.66 |
| 5.8 | 0.003 | 0.240 | 0.018 | 0.025 | 0.237 | 0.004 | 162 | 1.67 |
| 6.0 | 0.002 | 0.269 | 0.023 | 0.030 | 0.209 | 0.004 | 160 | 1.93 |
| 6.2 | 0.003 | 0.309 | 0.035 | 0.028 | 0.257 | 0.005 | 175 | 2.27 |
| 6.4 | 0.003 | 0.315 | 0.040 | 0.025 | 0.299 | 0.005 | 192 | 2.47 |
| 6.6 | 0.003 | 0.301 | 0.034 | 0.026 | 0.328 | 0.004 | 202 | 2.47 |
| 6.8 | 0.003 | 0.326 | 0.034 | 0.032 | 0.358 | 0.004 | 202 | 2.32 |
| 7.0 | 0.002 | 0.261 | 0.025 | 0.025 | 0.304 | 0.003 | 190 | 2.03 |
| 7.2 | 0.002 | 0.237 | 0.017 | 0.021 | 0.313 | 0.003 | 181 | 1.75 |
| 7.4 | 0.001 | 0.241 | 0.017 | 0.018 | 0.344 | 0.002 | 180 | 1.69 |
| 7.6 | 0.001 | 0.245 | 0.022 | 0.015 | 0.349 | 0.002 | 176 | 1.81 |
| 7.8 | 0.001 | 0.228 | 0.034 | 0.014 | 0.276 | 0.002 | 157 | 1.9 |
| 8.0 | 0.001 | 0.188 | 0.034 | 0.016 | 0.190 | 0.002 | 120 | 1.68 |
| 8.2 | 0.001 | 0.092 | 0.016 | 0.010 | 0.085 | 0.001 | 77.1 | 1.17 |
| 8.4 | 0.001 | 0.049 | 0.009 | 0.006 | 0.048 | 0.000 | 45.9 | 0.737 |
| 8.6 | 0.001 | 0.042 | 0.009 | 0.004 | 0.040 | 0.000 | 29.3 | 0.508 |
| 8.8 | 0.000 | 0.023 | 0.007 | 0.002 | 0.020 | 0.000 | 18 | 0.344 |
| 9.0 | 0.000 | 0.009 | 0.003 | 0.000 | 0.007 | 0.000 | 8.8 | 0.186 |
| 9.2 | 0.000 | 0.002 | 0.001 | 0.000 | 0.001 | 0.000 | 3.16 | 0.0726 |
| 19.0 | 0.005 | 0.000 | 0.000 | 0.000 | 0.000 | 0.000 | 76.3 | 1.48 |
| 19.2 | 0.119 | 0.000 | 0.000 | 0.005 | 0.006 | 0.001 | 250 | 4.84 |
| 19.4 | 0.538 | 0.000 | 0.004 | 0.022 | 0.027 | 0.005 | 473 | 9.22 |
| 19.6 | 0.628 | 0.000 | 0.009 | 0.026 | 0.027 | 0.007 | 547 | 10.7 |
| 19.8 | 0.318 | 0.000 | 0.009 | 0.013 | 0.010 | 0.004 | 452 | 8.94 |
| 20.0 | 0.200 | 0.000 | 0.008 | 0.008 | 0.005 | 0.002 | 420 | 8.34 |
| 20.2 | 0.480 | 0.000 | 0.009 | 0.019 | 0.022 | 0.004 | 561 | 11.1 |
| 20.4 | 0.807 | 0.000 | 0.016 | 0.030 | 0.037 | 0.008 | 670 | 13.3 |
| 20.6 | 0.499 | 0.000 | 0.017 | 0.018 | 0.018 | 0.005 | 556 | 11.1 |
| 20.8 | 0.212 | 0.000 | 0.011 | 0.008 | 0.005 | 0.002 | 338 | 6.83 |
| 21.0 | 0.121 | 0.000 | 0.008 | 0.004 | 0.002 | 0.001 | 187 | 3.87 |
| 21.2 | 0.096 | 0.000 | 0.008 | 0.002 | 0.001 | 0.001 | 114 | 2.41 |
| 21.4 | 0.055 | 0.000 | 0.006 | 0.001 | 0.000 | 0.000 | 68.1 | 1.46 |
| 21.6 | 0.016 | 0.000 | 0.002 | 0.000 | 0.000 | 0.000 | 31.7 | 0.688 |
| 21.8 | 0.002 | 0.000 | 0.000 | 0.000 | 0.000 | 0.000 | 10.2 | 0.222 |

The peaks at 1.5 keV are below. A peak's place in LAK is the energy that has the same share of the electrons above it.

| Phase | Binding energy (eV) | In LAK (eV) | Height (b/eV per atom) | Made of |
| --- | --- | --- | --- | --- |
| Fe3O4 | 0.2 ± <0.1 | 0.2 | 68.4 | Fe d 97% |
| Fe3O4 | 1.4 ± 0.4 | 1.8 | 113 | Fe d 75%, O p 16% |
| Fe3O4 | 5.0 ± 0.4 | 5.4 | 382 | Fe d 83% |
| Fe3O4 | 6.7 ± 0.4 | 7.1 | 204 | Fe d 63%, Fe s 14%, O p 12% |
| Fe3O4 | 19.6 ± 0.8 | 20.4 | 547 | O s 95% |
| Fe3O4 | 20.4 ± 0.8 | 21.2 | 670 | O s 95% |

### Co, a competing phase

In r²SCAN, on a 17×17×9 mesh, the Fermi level is at 9.2917 eV. The settings and the last cycles are below, and then, as a sample of VASP's projections, those of the highest filled band of spin up at the first k-point. The atoms are 2 Co, in that order.

```
ENCUT = 500
ISMEAR = 0
SIGMA = 0.1
ISPIN = 2
METAGGA = R2SCAN
LORBIT = 1
RWIGS = 1.26

       N       E                     dE             d eps       ncg     rms          rms(c)
DAV:  15    -0.286483094195E+02    0.15092E-04   -0.56255E-05 29792   0.272E-01    0.971E-03
DAV:  16    -0.286483090388E+02    0.38065E-06   -0.14026E-06 12235   0.589E-02
   1 F= -.28648309E+02 E0= -.28644237E+02  d E =-.814455E-02  mag=     3.4349

band    20 # energy    8.82022659 # occ.  1.00000000
ion      s     py     pz     px    dxy    dyz    dz2    dxz  x2-y2  fy3x2   fxyz   fyz2    fz3   fxz2   fzx2    fx3    tot
    1  0.000  0.000  0.280  0.000  0.000  0.000  0.000  0.000  0.000  0.000  0.000  0.000  0.006  0.000  0.000  0.000  0.286
    2  0.000  0.000  0.280  0.000  0.000  0.000  0.000  0.000  0.000  0.000  0.000  0.000  0.006  0.000  0.000  0.000  0.286
tot    0.000  0.000  0.560  0.000  0.000  0.000  0.000  0.000  0.000  0.000  0.000  0.000  0.011  0.000  0.000  0.000  0.572
```

In LAK, on a 17×17×9 mesh, the Fermi level is at 9.9479 eV. The settings and the last cycles are below, and then, as a sample of VASP's projections, those of the highest filled band of spin up at the first k-point. The atoms are 2 Co, in that order.

```
ENCUT = 500
ISMEAR = 0
SIGMA = 0.1
ISPIN = 2
METAGGA = LAK
LORBIT = 1
RWIGS = 1.26

       N       E                     dE             d eps       ncg     rms          rms(c)
DAV:  23     0.958033002569E+01    0.29170E-05   -0.33617E-07 11295   0.263E-02    0.727E-04
DAV:  24     0.958032898007E+01   -0.10456E-05   -0.23494E-07 11277   0.163E-02
   1 F= 0.95803290E+01 E0= 0.95841361E+01  d E =-.761424E-02  mag=     3.5946

band    20 # energy    9.72949177 # occ.  0.99899292
ion      s     py     pz     px    dxy    dyz    dz2    dxz  x2-y2  fy3x2   fxyz   fyz2    fz3   fxz2   fzx2    fx3    tot
    1  0.000  0.000  0.275  0.000  0.000  0.000  0.000  0.000  0.000  0.000  0.000  0.000  0.006  0.000  0.000  0.000  0.280
    2  0.000  0.000  0.275  0.000  0.000  0.000  0.000  0.000  0.000  0.000  0.000  0.000  0.006  0.000  0.000  0.000  0.280
tot    0.000  0.000  0.549  0.000  0.000  0.000  0.000  0.000  0.000  0.000  0.000  0.000  0.012  0.000  0.000  0.000  0.561
```

The filled states of r²SCAN, per eV and atom, summed from VASP's projections with a Gaussian of standard deviation 0.15 eV, and the two spectra in barns per eV and atom, are below. Rows with next to no filled states are left out.

| Binding energy (eV) | Co s | Co p | Co d | Co f | At 1.5 keV | At 6 keV |
| --- | --- | --- | --- | --- | --- | --- |
| -0.4 | 0.000 | 0.000 | 0.006 | 0.000 | 25.4 | 0.172 |
| -0.2 | 0.002 | 0.004 | 0.078 | 0.001 | 87.5 | 0.582 |
| 0.0 | 0.006 | 0.018 | 0.325 | 0.002 | 202 | 1.31 |
| 0.2 | 0.008 | 0.036 | 0.604 | 0.004 | 343 | 2.18 |
| 0.4 | 0.011 | 0.046 | 0.860 | 0.005 | 476 | 3.04 |
| 0.6 | 0.017 | 0.060 | 1.047 | 0.006 | 575 | 3.76 |
| 0.8 | 0.021 | 0.076 | 1.092 | 0.007 | 640 | 4.19 |
| 1.0 | 0.015 | 0.068 | 1.088 | 0.007 | 731 | 4.5 |
| 1.2 | 0.013 | 0.062 | 1.551 | 0.007 | 914 | 5.1 |
| 1.4 | 0.012 | 0.059 | 2.338 | 0.009 | 1090 | 5.66 |
| 1.6 | 0.009 | 0.051 | 2.226 | 0.009 | 1080 | 5.44 |
| 1.8 | 0.006 | 0.042 | 1.561 | 0.007 | 910 | 4.62 |
| 2.0 | 0.006 | 0.044 | 1.232 | 0.007 | 768 | 4.06 |
| 2.2 | 0.007 | 0.062 | 1.235 | 0.008 | 746 | 4.19 |
| 2.4 | 0.009 | 0.094 | 1.400 | 0.009 | 806 | 4.79 |
| 2.6 | 0.013 | 0.114 | 1.528 | 0.009 | 883 | 5.41 |
| 2.8 | 0.016 | 0.110 | 1.638 | 0.008 | 942 | 5.79 |
| 3.0 | 0.017 | 0.101 | 1.738 | 0.008 | 970 | 5.92 |
| 3.2 | 0.019 | 0.091 | 1.699 | 0.007 | 960 | 5.9 |
| 3.4 | 0.023 | 0.084 | 1.633 | 0.007 | 914 | 5.82 |
| 3.6 | 0.031 | 0.079 | 1.496 | 0.006 | 825 | 5.64 |
| 3.8 | 0.037 | 0.070 | 1.118 | 0.005 | 711 | 5.42 |
| 4.0 | 0.044 | 0.070 | 0.927 | 0.004 | 635 | 5.44 |
| 4.2 | 0.055 | 0.078 | 0.997 | 0.005 | 618 | 5.73 |
| 4.4 | 0.061 | 0.076 | 0.991 | 0.004 | 607 | 5.96 |
| 4.6 | 0.063 | 0.066 | 0.888 | 0.003 | 575 | 6.08 |
| 4.8 | 0.077 | 0.070 | 0.778 | 0.003 | 537 | 6.22 |
| 5.0 | 0.080 | 0.068 | 0.706 | 0.002 | 506 | 6.33 |
| 5.2 | 0.082 | 0.058 | 0.712 | 0.002 | 478 | 6.41 |
| 5.4 | 0.095 | 0.053 | 0.614 | 0.002 | 437 | 6.52 |
| 5.6 | 0.103 | 0.048 | 0.467 | 0.001 | 379 | 6.59 |
| 5.8 | 0.113 | 0.045 | 0.348 | 0.001 | 312 | 6.4 |
| 6.0 | 0.105 | 0.040 | 0.211 | 0.000 | 236 | 5.71 |
| 6.2 | 0.078 | 0.030 | 0.082 | 0.000 | 166 | 4.77 |
| 6.4 | 0.072 | 0.027 | 0.039 | 0.000 | 122 | 4.11 |
| 6.6 | 0.072 | 0.026 | 0.026 | 0.000 | 101 | 3.78 |
| 6.8 | 0.066 | 0.023 | 0.017 | 0.000 | 90 | 3.54 |
| 7.0 | 0.063 | 0.019 | 0.013 | 0.000 | 80.6 | 3.28 |
| 7.2 | 0.057 | 0.016 | 0.009 | 0.000 | 72.7 | 3.04 |
| 7.4 | 0.054 | 0.014 | 0.006 | 0.000 | 67.4 | 2.88 |
| 7.6 | 0.056 | 0.013 | 0.005 | 0.000 | 63.4 | 2.77 |
| 7.8 | 0.050 | 0.011 | 0.004 | 0.000 | 58.7 | 2.61 |
| 8.0 | 0.047 | 0.009 | 0.002 | 0.000 | 54.1 | 2.45 |
| 8.2 | 0.048 | 0.008 | 0.002 | 0.000 | 49.8 | 2.29 |
| 8.4 | 0.039 | 0.006 | 0.001 | 0.000 | 45.5 | 2.12 |
| 8.6 | 0.043 | 0.006 | 0.001 | 0.000 | 42 | 1.98 |
| 8.8 | 0.037 | 0.004 | 0.001 | 0.000 | 38 | 1.81 |
| 9.0 | 0.031 | 0.003 | 0.000 | 0.000 | 33.3 | 1.6 |
| 9.2 | 0.031 | 0.002 | 0.000 | 0.000 | 28.7 | 1.4 |
| 9.4 | 0.023 | 0.001 | 0.000 | 0.000 | 23.3 | 1.14 |
| 9.6 | 0.018 | 0.001 | 0.000 | 0.000 | 17.5 | 0.866 |
| 9.8 | 0.012 | 0.001 | 0.000 | 0.000 | 12.4 | 0.616 |
| 10.0 | 0.008 | 0.000 | 0.000 | 0.000 | 7.98 | 0.398 |
| 10.2 | 0.004 | 0.000 | 0.000 | 0.000 | 4.32 | 0.217 |

The peaks at 1.5 keV are below. A peak's place in LAK is the energy that has the same share of the electrons above it.

| Phase | Binding energy (eV) | In LAK (eV) | Height (b/eV per atom) | Made of |
| --- | --- | --- | --- | --- |
| Co | 1.5 ± 0.5 | 2.0 | 1110 | Co d 95% |
| Co | 3.0 ± 0.5 | 3.5 | 970 | Co d 90% |

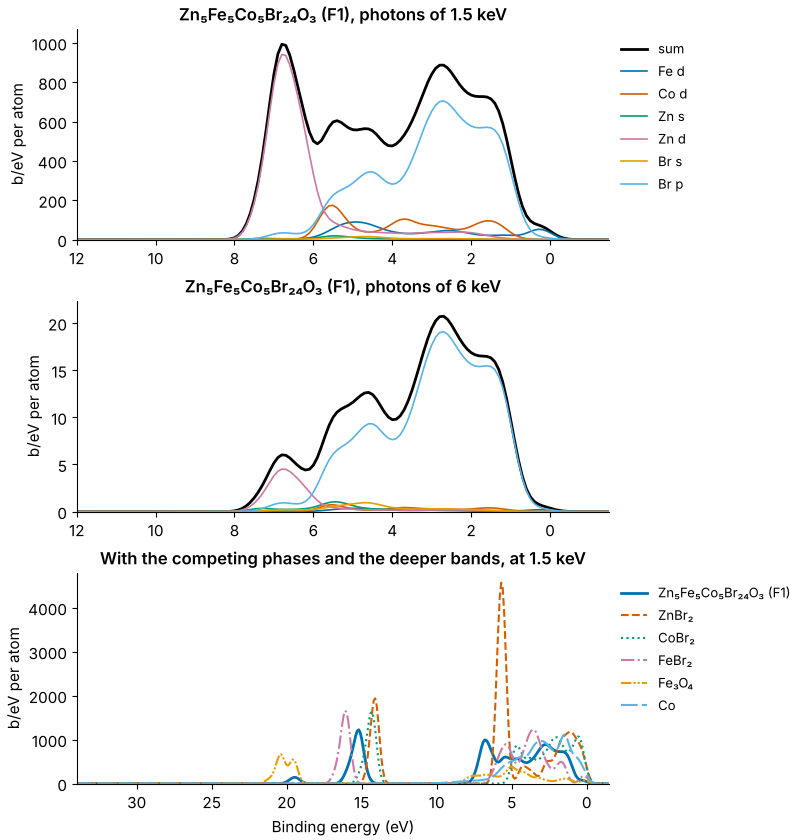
The valence photoemission of Zn5Fe5Co5Br24O3 (F1) in r²SCAN+U (with no U in FeBr2, Fe3O4 and Co) without spin–orbit coupling, by orbital at two photon energies, and beside its competing phases. Each crystal's energies are counted from its own valence top, or Fermi level if it has no gap, and lines are drawn 0.6 eV wide. The first two panels are scaled to the upper band, so a deeper peak may run off them.

### Wall times

Each is the whole time from the start to the converged result. Like runs can differ several times over from one machine to another.

```
VASP, r²SCAN+U, valence states, Zn5Fe5Co5Br24O3 (F1-431), 42 atoms, 500 eV, 5×5×1 k-points: 149.9 min on 16 virtual CPU cores (AMD EPYC)
VASP, r²SCAN+U, valence states, Zn5Fe5Co5Br24O3 (F1-1), 42 atoms, 500 eV, 5×5×1 k-points: 120.2 min on 60 virtual CPU cores (AMD EPYC)
VASP, LAK+U, valence states, Zn5Fe5Co5Br24O3 (F1-1), 42 atoms, 500 eV, 5×5×1 k-points: 143.0 min on 16 virtual CPU cores (AMD EPYC)
VASP, r²SCAN, valence states, ZnBr2, 6 atoms, 500 eV, 7×7×3 k-points: 0.77 min on 16 virtual CPU cores (AMD EPYC)
VASP, LAK, valence states, ZnBr2, 6 atoms, 500 eV, 7×7×3 k-points: 0.48 min on 16 virtual CPU cores (Intel(R) Xeon(R) Processor)
VASP, r²SCAN+U, valence states, CoBr2, 3 atoms, 500 eV, 8×8×5 k-points: 0.78 min on 16 virtual CPU cores (AMD EPYC)
VASP, LAK+U, valence states, CoBr2, 3 atoms, 500 eV, 8×8×5 k-points: 0.65 min on 16 virtual CPU cores (AMD EPYC)
VASP, r²SCAN, valence states, FeBr2, 3 atoms, 500 eV, 12×12×6 k-points: 1.4 min on 16 virtual CPU cores (AMD EPYC)
VASP, LAK, valence states, FeBr2, 3 atoms, 500 eV, 12×12×6 k-points: 0.73 min on 16 virtual CPU cores (AMD EPYC)
VASP, r²SCAN, valence states, Fe3O4, 14 atoms, 500 eV, 8×8×8 k-points: 5.2 min on 16 virtual CPU cores (Intel(R) Xeon(R) Processor @ 2.80GHz)
VASP, LAK, valence states, Fe3O4, 14 atoms, 500 eV, 8×8×8 k-points: 6.7 min on 16 virtual CPU cores (AMD EPYC)
VASP, r²SCAN, valence states, Co, 2 atoms, 500 eV, 17×17×9 k-points: 0.60 min on 16 virtual CPU cores (Intel(R) Xeon(R) Processor)
VASP, LAK, valence states, Co, 2 atoms, 500 eV, 17×17×9 k-points: 0.97 min on 16 virtual CPU cores (AMD EPYC)
```

